# Simulated properties of Np4P3Cl7, polymorph S2

The nominal charges in Np4P3Cl7 are Np +4, P -3 and Cl -1. A structure search gave the polymorphs and their orderings their names. “The learned potential” is the interatomic potential of that search. PET-MAD and PET-OMat are open learned potentials, and are named wherever they're used. Our DFT code, like VASP, is a plane-wave DFT code. r²SCAN+EpsX is a hybrid whose share of exact exchange is set by the crystal's calculated ε∞. These logs supplement a report on the compound, whose other calculations supply the inputs that aren't derived here.

S2, an ordered state, as calculated in r²SCAN+rVV10 with no U, in fractional coordinates:
P1; a 3.865, b 13.387, c 26.605, α 99.3, β 92.9, γ 90.3
Np 0.083 0.609 0.176
Np 0.100 0.910 0.210
Np 0.134 0.747 0.312
Np 0.048 0.773 0.071
Np 0.847 0.092 0.536
Np 0.888 0.321 0.641
Np 0.896 0.056 0.677
Np 0.335 0.361 0.484
Np 0.446 0.266 0.810
Np 0.487 0.494 0.916
Np 0.000 0.225 0.968
Np 0.438 0.532 0.775
P 0.556 0.638 0.098
P 0.606 0.753 0.235
P 0.577 0.779 0.153
P 0.360 0.250 0.564
P 0.376 0.135 0.616
P 0.929 0.367 0.757
P 0.405 0.221 0.695
P 0.974 0.338 0.888
P 0.957 0.453 0.836
Cl 0.527 0.829 0.009
Cl 0.514 0.379 0.001
Cl 0.608 0.052 0.227
Cl 0.578 0.461 0.171
Cl 0.067 0.969 0.115
Cl 0.116 0.553 0.275
Cl 0.518 0.144 0.024
Cl 0.821 0.208 0.451
Cl 0.138 0.947 0.317
Cl 0.399 0.477 0.665
Cl 0.324 0.993 0.476
Cl 0.817 0.442 0.427
Cl 0.860 0.928 0.585
Cl 0.861 0.458 0.553
Cl 0.658 0.742 0.382
Cl 0.931 0.656 0.750
Cl 0.011 0.597 0.980
Cl 0.935 0.110 0.787
Cl 0.473 0.659 0.868
Cl 0.473 0.129 0.898
Cl 0.402 0.931 0.703
Np has 6 to 10 P/Cl at 2.62–3.22 Å; P–P contacts of 2.19–2.27 Å.
By those neighbours, the Np polyhedra share corners, edges and faces with one another and form chains. All the bonds between cations and anions together form chains.

A calculation below may use another cell or other axes, or relax the structure again.

## Magnetism of Np4P3Cl7, polymorph S2

These runs look for the magnetic ground state. They fix a Hubbard U, try several fillings of the open shells, and go on to compare spin orders where there are any to compare.

Starting structure, polymorph S2, whose run in r²SCAN+rVV10 took no ionic step
atoms  volume (Å³ an atom)
42     32.298

Our DFT code, linear response in r²SCAN+U, polymorph S2, in a first state, with U in = Np 4.0 eV, cell repeated 2×1×1
The response gave no U.

Mean energy of the shell's filled levels (eV), polymorph S2, and the U at which r²SCAN+U meets HSE06: U in + (HSE06 − at U in) / (at U in + 1 − at U in)
element  measured from                       HSE06  at U in  at U in + 1  U (eV)
Np       the mean of the filled Cl p levels  2.893  1.231    0.728        0.69

Our DFT code, linear response in r²SCAN+U, polymorph S2, in the lowest state of the search below, with U in = Np 0.69 eV, cell repeated 2×1×1
The response gave no U.

Mean energy of the shell's filled levels (eV), polymorph S2, and the U at which r²SCAN+U meets HSE06: U in + (HSE06 − at U in) / (at U in + 1 − at U in)
element  measured from                       HSE06  at U in  at U in + 1  U (eV)
Np       the mean of the filled Cl p levels  2.884  2.877    2.373        0.68

U by element, polymorph S2. The U used comes from the state before the last search, as the mean over that element's sites, and the last column is how far it moves when recalculated in that search's lowest state
element  U used (eV)  from              change (eV)
Np       0.69         matched to HSE06  -0.01

Occupation-matrix control in r²SCAN+U, polymorph S2, Np with 4 electrons: 64 of 64 starts converged (its two orbital bases give 63 distinct high-spin fillings), and the lowest 10 are listed
start                                    above lowest (eV an ion)  gap (eV)  moments (μB)
↑ xz2 xyz x(x2-3y2) y(3x2-y2), ↓ none    0.0000                    0.00      Np |m| 3.47 to 3.69
↑ z3 yz2 x(x2-3y2) y(3x2-y2), ↓ none     0.0016                    0.00      Np |m| 3.48 to 3.69
↑ x3 z3 x(y2-z2) y(z2-x2), ↓ none        0.0025                    0.04      Np |m| 3.45 to 3.69
↑ y3 x(y2-z2) y(z2-x2) z(x2-y2), ↓ none  0.0028                    0.00      Np |m| 3.47 to 3.69
↑ z3 xz2 yz2 xyz, ↓ none                 0.0029                    0.00      Np |m| 3.44 to 3.69
↑ x3 y3 y(z2-x2) z(x2-y2), ↓ none        0.0029                    0.00      Np |m| 3.44 to 3.69
↑ x3 x(y2-z2) y(z2-x2) xyz, ↓ none       0.0041                    0.00      Np |m| 3.48 to 3.69
↑ yz2 xyz x(x2-3y2) y(3x2-y2), ↓ none    0.0055                    0.00      Np |m| 3.49 to 3.69
↑ z3 xz2 yz2 y(3x2-y2), ↓ none           0.0073                    0.00      Np |m| 3.50 to 3.69
↑ xz2 yz2 xyz x(x2-3y2), ↓ none          0.0076                    0.00      Np |m| 3.47 to 3.69

Our DFT code, U-ramping in r²SCAN+U, polymorph S2 (some columns)
ramp step   1: up U = 0.0000 eV  F+E_penalty+E_count = -204529.17863103 eV  (n_scf = 61, accepted)
ramp step   2: up U = 0.2500 eV  F+E_penalty+E_count = -204528.34701233 eV  (n_scf = 18, rejected: om_jump)
ramp step   3: up U = 0.1250 eV  F+E_penalty+E_count = -204528.75478433 eV  (n_scf = 16, rejected: om_jump)
ramp step   4: up U = 0.0625 eV  F+E_penalty+E_count = -204528.96458268 eV  (n_scf = 14, rejected: om_jump)
ramp step   5: up U = 0.0312 eV  F+E_penalty+E_count = -204529.07106235 eV  (n_scf = 16, accepted)
ramp step   6: up U = 0.0625 eV  F+E_penalty+E_count = -204528.96458268 eV  (n_scf = 14, accepted)
ramp step   7: up U = 0.1250 eV  F+E_penalty+E_count = -204528.75478433 eV  (n_scf = 15, rejected: om_jump)
ramp step   8: up U = 0.0938 eV  F+E_penalty+E_count = -204528.85916744 eV  (n_scf = 13, accepted)
ramp step   9: up U = 0.1250 eV  F+E_penalty+E_count = -204528.75478433 eV  (n_scf = 12, accepted)
ramp step  10: up U = 0.1875 eV  F+E_penalty+E_count = -204528.54899386 eV  (n_scf = 14, accepted)
ramp step  11: up U = 0.2500 eV  F+E_penalty+E_count = -204528.34701233 eV  (n_scf = 14, accepted)
ramp step  12: up U = 0.3750 eV  F+E_penalty+E_count = -204527.95399615 eV  (n_scf = 13, accepted)
ramp step  13: up U = 0.5000 eV  F+E_penalty+E_count = -204527.57538050 eV  (n_scf = 19, rejected: om_jump)
ramp step  14: up U = 0.4375 eV  F+E_penalty+E_count = -204527.76293112 eV  (n_scf = 14, rejected: om_jump)
(the later steps, up to the full U, are left out; the next table has where the ramp ended)

The routes to the ground state at that U, polymorph S2. Each is named for its start, which the run is free to leave. The fillings tried have the nominal charge's count of electrons, or one within an electron of it. Where none of them beat the state that the search began with, an element's lowest filling is that state's
route                          E (eV)         gap (eV)  moments (μB)
lowest of all                  -204528.99631  0.0       Np |m| 3.47 to 3.69
each element's lowest filling  -204527.79066  0.0       Np |m| 0.36 to 3.69
Our code's search              -204526.79352  0.0       Np |m| 0.02 to 3.69
U-ramping                      -204527.01145  0.026     Np |m| 1.88 to 3.60

Unlike fillings after relaxation of the cell and atoms in r²SCAN+U+D4, polymorph S2. The spin orders are calculated on filling 1
state      atoms  volume (Å³ an atom)  space group  E (eV)         gap (eV)  moments (μB)
filling 1  42     29.155               P1           -204536.02945  0.714     Np |m| 3.60 to 3.72
filling 2  42     28.952               P1           -204533.87381  0.62      Np |m| 0.10 to 3.71
filling 3  42     29.043               P1           -204533.38034  0.641     Np |m| 0.02 to 3.70

The same in HSE06+D4, polymorph S2
state      E (eV)         gap (eV)  moments (μB)
filling 1  -204337.51017  1.201     Np |m| 3.62 to 3.72
filling 2  -204336.18179  0.977     Np |m| 0.08 to 3.72
filling 3  -204334.72036  1.164     Np |m| 0.01 to 3.71

The primitive cell to which the supercells and wavevectors below refer, and its spins, polymorph S2
a =   4.0137   0.0205  -0.0483  (Å; length 4.014)
b =  -0.0068  12.5914   0.4760  (Å; length 12.600)
c =  -1.7612  -3.1177  24.1326  (Å; length 24.397)
element  fractional position   moment (μB)
Np       0.1194 0.6101 0.1790  +3.67
Np       0.1704 0.9438 0.2266  +3.62
Np       0.1967 0.7264 0.3346  +3.62
Np       0.0826 0.8341 0.0689  +3.62
Np       0.8118 0.0129 0.5311  +3.63
Np       0.8158 0.3004 0.6242  +3.70
Np       0.8976 0.0150 0.6937  +3.60
Np       0.2507 0.2873 0.4447  +3.72
Np       0.4131 0.2718 0.8158  +3.69
Np       0.4994 0.5558 0.9101  +3.64
Np       0.0353 0.2795 0.9952  +3.71
Np       0.4183 0.5591 0.7481  +3.60

The order that is called the lowest from here on, polymorph S2
uduuududduud in 100/010/001

Our DFT code, HSE06, polymorph S2, the lowest order, run in supercell 100/010/001
Crystal: 42 atoms, lattice volume = 1224.500 Å³
Magnetization: 8.0000 μB (190.0000 up, 182.0000 down)
Absolute magnetization: 49.7643 μB (∫|ρ↑−ρ↓|, with the PAW one-centre terms)
E sigma→0 (E₀):  -204323.598105 eV

Our DFT code, HSE06, polymorph S2, a rival (udduudduduud in 100/010/001), run in supercell 100/010/001
Crystal: 42 atoms, lattice volume = 1224.500 Å³
Magnetization: 0.0000 μB (186.0000 up, 186.0000 down)
Absolute magnetization: 49.7658 μB (∫|ρ↑−ρ↓|, with the PAW one-centre terms)
E sigma→0 (E₀):  -204323.601612 eV

Classical Monte Carlo on the fitted couplings, without anisotropy, polymorph S2. Those that aren't determined keep the damped fit's own values. The order parameter m is the root of the spins' share in their strongest wavevector, and the other columns are the largest cell's. χ is from the net moment's mean square with nothing subtracted, so in a cell with a net moment it grows with the cell
T (K)  m, 384 spins  m, 1152 spins  m, 2592 spins  C (k_B a spin)  χ (μB/T a spin)  net moment / saturation  wavevector
1.48   0.684         0.715          0.736          1.02            0.629            0.010                    0.5 0.5 0
1.96   0.665         0.623          0.661          0.81            0.807            0.013                    0.5 0.5 0
2.42   0.606         0.488          0.625          1.01            0.598            0.013                    0.5 0.5 0
3.21   0.598         0.572          0.514          0.95            0.554            0.014                    0.5 0.5 0
4.27   0.522         0.442          0.372          1.25            0.584            0.017                    0.5 0.333 0
5.28   0.527         0.413          0.369          1.36            0.626            0.019                    0.5 0.333 0
7      0.477         0.397          0.315          1.29            0.552            0.021                    0.5 0.333 0.5
9.29   0.423         0.353          0.282          1.15            0.369            0.019                    0.5 0.333 0
11.5   0.387         0.304          0.238          1.09            0.284            0.019                    0.5 0.333 0

Peaks in that Monte Carlo, polymorph S2
spins  peak of m's variance (K)  maximum of smoothed C (K)  its height (k_B a spin)
384    1.93                      6.08                       1.28
1152   2.02                      6.52                       1.28
2592   4.61                      5.66                       1.26
peak of m's variance for 8 sets of couplings drawn from the fit's errors, each cooled through half as many temperatures, 384 spins (K): 2.75, 2.48, 4.15, 2.04, 2.38, 1.74, 2.26, 3.58
their standard deviation (K): 0.81
m at the lowest temperature (1.48 K), from the smallest cell to the largest: 0.684, 0.715, 0.736
the largest cell's strongest wavevector at the 18 temperatures below the peak: 0.5 0.5 0 at 16; 0.5 0.333 0 at 1; 0.5 0.5 0.5 at 1
its highest m there: 0.736

The lowest order after its own relaxation in r²SCAN+U+D4, polymorph S2
state         atoms  volume (Å³ an atom)  space group  E (eV)         gap (eV)  moments (μB)
lowest order  42     29.101               P1           -204536.07547  0.663     Np |m| 3.60 to 3.71



Our DFT code, the run with spin–orbit coupling, polymorph S2. Fully relativistic potentials give this energy a zero of its own.
r²SCAN+U gives a shell that isn't half full too little orbital moment, in an f shell by several times, so its orbital and total moments here are unreliable
Magnetization: |M| = 7.7562 μB,  M = (+7.7562, -0.0083, -0.0057) μB
E sigma→0 (E₀):  -204176.249875 eV
E sigma→0 (E₀):  -204176.249909 eV
--- Hubbard shell moments (per corrected site; Tr N in electrons; μ in μ_B) ---
  shell 0 (Np): Tr N=4.1630  μ_S=(+3.7445, -0.0018, -0.0035)  μ_L=(-1.4009, +0.0146, +0.0138)  μ=(+2.3436, +0.0128, +0.0102)
  shell 1 (Np): Tr N=4.1746  μ_S=(-3.7247, -0.0026, +0.0052)  μ_L=(+1.3728, +0.0152, -0.0166)  μ=(-2.3520, +0.0125, -0.0115)
  shell 2 (Np): Tr N=4.1749  μ_S=(+3.7439, -0.0009, +0.0036)  μ_L=(-1.4483, +0.0031, -0.0025)  μ=(+2.2956, +0.0022, +0.0011)
  shell 3 (Np): Tr N=4.1738  μ_S=(+3.7373, +0.0051, +0.0032)  μ_L=(-1.4106, -0.0181, -0.0050)  μ=(+2.3267, -0.0130, -0.0018)
  shell 4 (Np): Tr N=4.1846  μ_S=(+3.7388, -0.0048, +0.0030)  μ_L=(-1.3845, +0.0261, +0.0007)  μ=(+2.3543, +0.0214, +0.0037)
  (the other shells' lines are left out)

Our DFT code, high-frequency dielectric tensor by linear response in HSE06, polymorph S2, and the hybrid's share of exact exchange
  6.762    0.024   -0.066
  0.023    3.475    0.188
 -0.066    0.188    4.597
3 / trace = 3 / 14.833 = 0.202
Our DFT code warned that the k-mesh looks too coarse for this response.

### Limits

An order is the lowest only among the collinear ones that were tried, and on the one state of the open shells that they started from. Any temperature is for classical spins with fitted couplings. For an open f shell that isn't half filled, those leave out the shell's large anisotropy, and the temperature is no prediction.

## Thermal expansion and heat capacity of polymorph S2

The potential here is PET-OMat (pet-omat-s v1.0.0), an open one that learned PBE and covers these elements. It has no spin–orbit coupling, and no bar covers that. Np is given a mass of 237.05, and the heat and damage of radioactive decay are left out.

### Polymorph S2

The structure (P1, 42 atoms) was taken from DFT and relaxed again in PET-OMat, since phonons need a structure at rest in the forces that are used. Its volume went from 32.298 to 32.041 Å³ per atom, a change of −0.8%, and the furthest that an atom moved within the cell was 0.394 Å. The conventional cell is then a = 3.865, b = 13.388 and c = 26.412 Å, with α = 98.9°, β = 94.6° and γ = 89.7°.

The force constants come from moving each of the 42 atoms of the primitive cell by ±0.02 Å along three axes, in a supercell of 336 atoms whose shortest repeat is 20.4 Å. On a mesh of 20×6×4 wave vectors, which avoids Γ, the frequencies reach 13.29 THz and average 4.61 THz. As interpolated, the lowest is imaginary, at 0.07i THz, and the 0.13% of the modes that are imaginary or under 0.1 THz are left out of every sum.

The softest interpolated modes were calculated again in supercells that hold their wave vectors, which are given in the conventional cell's reciprocal axes.

| q | Atoms in the supercell | Lowest mode as interpolated (THz) | Calculated directly (THz) |
| --- | --- | --- | --- |
| (0, 0, 1/6) | 252 | 0.12i | 0.12i |
| (0, 0, 1/2) | 84 | 0.09i | 0.09i |

The harmonic modes give the following.

| T (K) | Heat capacity at a fixed cell (J/(K mol of atoms)) | Vibrational entropy (J/(K mol of atoms)) |
| --- | --- | --- |
| 50 | 9.09 | 6.24 |
| 100 | 16.71 | 15.17 |
| 150 | 20.31 | 22.72 |
| 200 | 22.04 | 28.83 |
| 250 | 22.98 | 33.86 |
| 300 | 23.53 | 38.10 |
| 350 | 23.87 | 41.75 |
| 400 | 24.11 | 44.96 |
| 450 | 24.27 | 47.80 |
| 500 | 24.39 | 50.37 |
| 600 | 24.54 | 54.83 |
| 700 | 24.64 | 58.62 |
| 800 | 24.70 | 61.92 |
| 900 | 24.75 | 64.83 |
| 1000 | 24.78 | 67.44 |

Polymorph S2's thermal expansion couldn't be calculated. It has atoms that moved by 0.19 Å under one sign of the xx strain and 0.03 Å under the other, and so fell into another minimum, which spoils the derivatives with strain. For these phonons DFT's structure of S2 was relaxed afresh in PET-OMat, which changed it by −0.8% in volume and up to 0.39 Å in an atom's place. The phonons are those of the result, which can differ from the search's structure too. With the force constants interpolated between the supercell's own wave vectors, S2 has imaginary modes down to 0.12i THz, which are left out of any sum that meets them. At q = (0, 0, 1/6) in the conventional cell's reciprocal axes, interpolation gives 0.12i THz, and a supercell that holds that wave vector gives 0.12i THz. So the potential has a weak instability there, and values that hang on the lowest modes are unsure. The potential has no spins, so magnetic order, its heat capacity and its coupling to the lattice are left out. No separate long-range electric term is added to the phonons, so the splitting of longitudinal from transverse optical modes is missing at Γ and rough near it. Values above room temperature assume that the phase survives. The electrons' heat capacity is left out.

## Thermal conductivity of the lattice of polymorph S2

The potential here is PET-OMat (pet-omat-s v1.0.0), an open one that learned PBE and covers these elements. It has no spin–orbit coupling, and no bar covers that. Np is given a mass of 237.05, and the heat and damage of radioactive decay are left out.

Phonons carry heat in two ways. Each mode travels as a particle until it is scattered, which gives κ = Σ c·v·v·τ/V from its heat capacity c, group velocity v and lifetime τ. Where branches lie closer together than their widths, heat also passes between them like a wave. That second part, the coherence, comes from the terms of the Green–Kubo formula that join two different branches at one wave vector, each weighted by a Lorentzian of their difference in frequency with the sum of their widths. It is negligible in simple crystals, but its share grows with temperature, and it can dominate in large or soft cells. Both need the modes' widths, and so the cubic part of the energy.

### Polymorph S2

The structure (42 atoms in the primitive cell) is at rest in the potential, and its harmonic constants come from a supercell of 336 atoms.

#### How anharmonic it is

Six supercells were drawn at each temperature from the harmonic phonons' own distribution of displacements, with zero-point motion and without modes under 0.3 THz. The measure is the rms of the force that the harmonic constants miss, over the rms of the whole force. Perturbation theory is taken here to be rough where that passes 0.4.

| T (K) | All atoms | P | Cl | Np |
| --- | --- | --- | --- | --- |
| 100 | 0.192 | 0.199 | 0.176 | 0.197 |
| 300 | 0.283 | 0.269 | 0.288 | 0.289 |
| 600 | 0.376 | 0.326 | 0.394 | 0.398 |

#### Third-order force constants

Each atom of the primitive cell was moved by ±0.03 Å along each axis, together with each atom within 6.97 Å of it, in a supercell of 168 atoms. That took 70,776 supercells. From the force F on a third atom, Φ = −[F(+,+) − F(+,−) − F(−,+) + F(−,−)]/(4h²), where h is the step. The constants were kept for the 53,898 ordered sets of three atoms, the first in the primitive cell, that all lie within that range of one another. They should not depend on the order of the three, and averaging over the orders changed them by 0.86%. They should also sum to zero over any one atom, since moving the whole crystal costs nothing. The cut-off breaks that rule slightly, and restoring it changed them by 0.89%.

#### Widths

A mode decays into two others, or merges with one, at a rate given by the golden rule, and its width is that rate over 2π. The sum runs over a mesh of 168 wave vectors, of which 86 are distinct, with tetrahedra for the conservation of energy. Natural isotopes add a width that doesn't depend on temperature. Widths here are full widths in THz, and a lifetime is τ = 1/(2π × width). These are the optical modes at Γ. The rule fails for a mode that is wider than its frequency, and overstates the isotopes' width in a flat branch. No separate long-range electric term is added to the phonons, so the splitting of longitudinal from transverse optical modes is missing at Γ and rough near it.

| Mode | THz | Width at 100 K | 300 K | 600 K | From isotopes | Lifetime at 300 K (ps) |
| --- | --- | --- | --- | --- | --- | --- |
| 5 | 0.19 | 0.0075 | 0.0225 | 0.0451 | 0.0000 | 7.06 |
| 6 | 0.31 | 0.0015 | 0.0052 | 0.0106 | 0.0000 | 30.6 |
| 7 | 0.38 | 0.0129 | 0.0394 | 0.0789 | 0.0000 | 4.04 |
| 8 | 0.58 | 0.0025 | 0.0102 | 0.0210 | 0.0000 | 15.6 |
| 9 | 0.60 | 0.0058 | 0.0183 | 0.0367 | 0.0000 | 8.72 |
| 10 | 0.69 | 0.0024 | 0.0089 | 0.0183 | 0.0000 | 17.8 |
| 11 | 0.77 | 0.0042 | 0.0144 | 0.0293 | 0.0000 | 11.0 |
| 12 | 0.99 | 0.0045 | 0.0185 | 0.0383 | 0.0000 | 8.60 |
| 13 | 1.04 | 0.0072 | 0.0301 | 0.0624 | 0.0000 | 5.29 |
| 14 | 1.12 | 0.0134 | 0.0432 | 0.0872 | 0.0001 | 3.67 |
| 15 | 1.18 | 0.0151 | 0.0511 | 0.1035 | 0.0001 | 3.11 |
| 16 | 1.23 | 0.0069 | 0.0280 | 0.0581 | 0.0000 | 5.67 |
| 17 | 1.31 | 0.0090 | 0.0289 | 0.0583 | 0.0000 | 5.50 |
| 18 | 1.48 | 0.0062 | 0.0215 | 0.0437 | 0.0000 | 7.38 |
| 19 | 1.59 | 0.0101 | 0.0402 | 0.0830 | 0.0001 | 3.95 |
| 20 | 1.64 | 0.0045 | 0.0154 | 0.0312 | 0.0013 | 9.55 |
| 21 | 1.65 | 0.0066 | 0.0220 | 0.0445 | 0.0017 | 6.71 |
| 22 | 1.73 | 0.0059 | 0.0208 | 0.0424 | 0.0014 | 7.16 |
| 23 | 1.83 | 0.0071 | 0.0278 | 0.0575 | 0.0001 | 5.70 |
| 24 | 1.87 | 0.0093 | 0.0409 | 0.0853 | 0.0000 | 3.89 |
| 25 | 1.94 | 0.0064 | 0.0267 | 0.0554 | 0.0001 | 5.94 |
| 26 | 1.96 | 0.0061 | 0.0266 | 0.0555 | 0.0001 | 5.96 |
| 27 | 2.02 | 0.0086 | 0.0284 | 0.0575 | 0.0064 | 4.56 |
| 28 | 2.03 | 0.0060 | 0.0257 | 0.0535 | 0.0001 | 6.17 |
| 29 | 2.05 | 0.0046 | 0.0169 | 0.0346 | 0.0002 | 9.32 |
| 30 | 2.13 | 0.0091 | 0.0322 | 0.0656 | 0.0012 | 4.75 |
| 31 | 2.17 | 0.0160 | 0.0574 | 0.1170 | 0.0011 | 2.72 |
| 32 | 2.20 | 0.0236 | 0.0837 | 0.1705 | 0.0028 | 1.84 |
| 33 | 2.25 | 0.0178 | 0.0597 | 0.1208 | 0.0004 | 2.65 |
| 34 | 2.28 | 0.0314 | 0.1052 | 0.2129 | 0.0013 | 1.50 |
| 35 | 2.35 | 0.0108 | 0.0356 | 0.0720 | 0.0024 | 4.18 |
| 36 | 2.36 | 0.0085 | 0.0282 | 0.0570 | 0.0012 | 5.42 |
| 37 | 2.40 | 0.0132 | 0.0452 | 0.0919 | 0.0013 | 3.42 |
| 38 | 2.41 | 0.0119 | 0.0395 | 0.0799 | 0.0009 | 3.94 |
| 39 | 2.43 | 0.0091 | 0.0312 | 0.0634 | 0.0011 | 4.93 |
| 40 | 2.44 | 0.0133 | 0.0448 | 0.0907 | 0.0067 | 3.09 |
| 41 | 2.48 | 0.0126 | 0.0434 | 0.0881 | 0.0236 | 2.38 |
| 42 | 2.56 | 0.0138 | 0.0459 | 0.0928 | 0.0012 | 3.38 |
| 43 | 2.57 | 0.0105 | 0.0340 | 0.0686 | 0.0131 | 3.38 |
| 44 | 2.62 | 0.0235 | 0.0799 | 0.1619 | 0.0062 | 1.85 |
| 45 | 2.70 | 0.0075 | 0.0250 | 0.0504 | 0.0066 | 5.05 |
| 46 | 2.80 | 0.0191 | 0.0676 | 0.1376 | 0.0161 | 1.90 |
| 47 | 2.85 | 0.0185 | 0.0666 | 0.1359 | 0.0037 | 2.26 |
| 48 | 2.92 | 0.0295 | 0.1090 | 0.2232 | 0.0088 | 1.35 |
| 49 | 2.98 | 0.0172 | 0.0647 | 0.1325 | 0.0004 | 2.45 |
| 50 | 3.02 | 0.0142 | 0.0545 | 0.1118 | 0.0090 | 2.51 |
| 51 | 3.07 | 0.0347 | 0.1229 | 0.2502 | 0.0011 | 1.28 |
| 52 | 3.86 | 0.0148 | 0.0486 | 0.0981 | 0.0213 | 2.28 |
| 53 | 3.99 | 0.0405 | 0.1334 | 0.2695 | 0.0000 | 1.19 |
| 54 | 4.06 | 0.0528 | 0.1748 | 0.3535 | 0.0175 | 0.827 |
| 55 | 4.09 | 0.1659 | 0.5573 | 1.1278 | 0.0028 | 0.284 |
| 56 | 4.25 | 0.0363 | 0.1214 | 0.2455 | 0.0029 | 1.28 |
| 57 | 4.28 | 0.0339 | 0.1129 | 0.2284 | 0.0049 | 1.35 |
| 58 | 4.38 | 0.0583 | 0.1917 | 0.3874 | 0.0371 | 0.696 |
| 59 | 4.45 | 0.0505 | 0.1663 | 0.3359 | 0.0442 | 0.756 |
| 60 | 4.49 | 0.0343 | 0.1154 | 0.2339 | 1.5171 | 0.0975 |
| 61 | 4.63 | 0.0497 | 0.1643 | 0.3328 | 0.0000 | 0.968 |
| 62 | 4.67 | 0.0583 | 0.1931 | 0.3904 | 0.0062 | 0.798 |
| 63 | 4.70 | 0.0484 | 0.1626 | 0.3295 | 0.0066 | 0.941 |
| 64 | 4.74 | 0.0475 | 0.1557 | 0.3145 | 0.0093 | 0.965 |
| 65 | 4.76 | 0.0402 | 0.1320 | 0.2666 | 0.0607 | 0.826 |
| 66 | 4.80 | 0.0611 | 0.2071 | 0.4200 | 0.0478 | 0.624 |
| 67 | 5.00 | 0.0492 | 0.1643 | 0.3327 | 0.1459 | 0.513 |
| 68 | 5.02 | 0.0657 | 0.2205 | 0.4468 | 0.0830 | 0.524 |
| 69 | 5.05 | 0.0309 | 0.0963 | 0.1935 | 0.0066 | 1.55 |
| 70 | 5.08 | 0.0618 | 0.2094 | 0.4246 | 0.0131 | 0.715 |
| 71 | 5.09 | 0.0476 | 0.1502 | 0.3026 | 0.0094 | 0.997 |
| 72 | 5.18 | 0.0320 | 0.1052 | 0.2131 | 0.0099 | 1.38 |
| 73 | 5.19 | 0.0664 | 0.2415 | 0.4942 | 0.0146 | 0.621 |
| 74 | 5.21 | 0.0496 | 0.2129 | 0.4491 | 0.0038 | 0.735 |
| 75 | 5.28 | 0.0264 | 0.0900 | 0.1830 | 0.1074 | 0.806 |
| 76 | 5.35 | 0.0430 | 0.1267 | 0.2532 | 0.0339 | 0.991 |
| 77 | 5.41 | 0.0504 | 0.1724 | 0.3498 | 0.0114 | 0.866 |
| 78 | 5.45 | 0.0412 | 0.1408 | 0.2856 | 0.0380 | 0.890 |
| 79 | 5.47 | 0.1035 | 0.3600 | 0.7323 | 0.0130 | 0.427 |
| 80 | 5.49 | 0.0187 | 0.0625 | 0.1270 | 0.2479 | 0.513 |
| 81 | 5.57 | 0.0925 | 0.3024 | 0.6110 | 0.0138 | 0.503 |
| 82 | 5.57 | 0.0222 | 0.0621 | 0.1234 | 0.0017 | 2.49 |
| 83 | 5.66 | 0.0771 | 0.2366 | 0.4749 | 0.0579 | 0.540 |
| 84 | 5.66 | 0.0063 | 0.0200 | 0.0403 | 0.0425 | 2.55 |
| 85 | 5.74 | 0.0660 | 0.1884 | 0.3750 | 0.2782 | 0.341 |
| 86 | 5.76 | 0.0795 | 0.2304 | 0.4601 | 0.1154 | 0.460 |
| 87 | 5.78 | 0.1084 | 0.3160 | 0.6305 | 0.0319 | 0.457 |
| 88 | 5.79 | 0.0739 | 0.2760 | 0.5773 | 0.0086 | 0.559 |
| 89 | 5.82 | 0.0959 | 0.2702 | 0.5370 | 0.1269 | 0.401 |
| 90 | 6.05 | 0.0619 | 0.1842 | 0.3687 | 0.0752 | 0.613 |
| 91 | 6.08 | 0.1228 | 0.3518 | 0.7009 | 0.0342 | 0.412 |
| 92 | 6.09 | 0.1000 | 0.2829 | 0.5630 | 0.0033 | 0.556 |
| 93 | 6.18 | 0.0240 | 0.0757 | 0.1524 | 0.0002 | 2.10 |
| 94 | 6.26 | 0.1197 | 0.3278 | 0.6494 | 0.0436 | 0.429 |
| 95 | 6.26 | 0.1100 | 0.3029 | 0.6005 | 0.0150 | 0.501 |
| 96 | 6.29 | 0.0295 | 0.0892 | 0.1790 | 0.0001 | 1.78 |
| 97 | 6.48 | 0.0544 | 0.1486 | 0.2945 | 0.0911 | 0.664 |
| 98 | 6.57 | 0.0394 | 0.1203 | 0.2429 | 0.0001 | 1.32 |
| 99 | 6.67 | 0.0538 | 0.1740 | 0.3542 | 0.0000 | 0.915 |
| 100 | 6.72 | 0.0334 | 0.0902 | 0.1785 | 0.0140 | 1.53 |
| 101 | 6.75 | 0.0280 | 0.0755 | 0.1493 | 0.0927 | 0.946 |
| 102 | 6.79 | 0.0284 | 0.0767 | 0.1516 | 0.0709 | 1.08 |
| 103 | 6.81 | 0.0284 | 0.0759 | 0.1499 | 0.0290 | 1.52 |
| 104 | 6.91 | 0.0296 | 0.0804 | 0.1593 | 0.0363 | 1.36 |
| 105 | 6.94 | 0.0935 | 0.2517 | 0.4983 | 0.0001 | 0.632 |
| 106 | 6.94 | 0.1117 | 0.2999 | 0.5931 | 0.0001 | 0.531 |
| 107 | 7.00 | 0.0585 | 0.1585 | 0.3140 | 0.0202 | 0.891 |
| 108 | 7.02 | 0.0851 | 0.2559 | 0.5161 | 0.0040 | 0.612 |
| 109 | 7.03 | 0.1120 | 0.3048 | 0.6046 | 0.0215 | 0.488 |
| 110 | 7.04 | 0.0845 | 0.2274 | 0.4506 | 0.0025 | 0.692 |
| 111 | 7.08 | 0.0513 | 0.1361 | 0.2689 | 0.0732 | 0.760 |
| 112 | 7.12 | 0.0559 | 0.1472 | 0.2902 | 0.0464 | 0.822 |
| 113 | 7.18 | 0.0832 | 0.2236 | 0.4427 | 0.0058 | 0.694 |
| 114 | 7.22 | 0.1101 | 0.2902 | 0.5725 | 0.0069 | 0.536 |
| 115 | 7.29 | 0.1421 | 0.3752 | 0.7406 | 0.0029 | 0.421 |
| 116 | 7.36 | 0.0916 | 0.2381 | 0.4690 | 0.0102 | 0.641 |
| 117 | 7.41 | 0.0796 | 0.2056 | 0.4045 | 0.0672 | 0.584 |
| 118 | 7.46 | 0.0934 | 0.3051 | 0.6265 | 0.0159 | 0.496 |
| 119 | 7.60 | 0.0762 | 0.2030 | 0.4015 | 0.0010 | 0.780 |
| 120 | 7.99 | 0.0750 | 0.1871 | 0.3665 | 0.1481 | 0.475 |
| 121 | 10.02 | 0.0820 | 0.2116 | 0.4169 | 0.0000 | 0.752 |
| 122 | 11.34 | 0.0446 | 0.0931 | 0.1778 | 0.0000 | 1.71 |
| 123 | 11.43 | 0.0490 | 0.1021 | 0.1949 | 0.0000 | 1.56 |
| 124 | 12.13 | 0.0826 | 0.1671 | 0.3170 | 0.0000 | 0.952 |
| 125 | 12.25 | 0.1172 | 0.2346 | 0.4442 | 0.0001 | 0.678 |
| 126 | 13.27 | 0.1733 | 0.3348 | 0.6293 | 0.0000 | 0.475 |

Over the whole mesh at 300 K, with the branches numbered by frequency and the means weighted by heat capacity:

| Branch | Mean THz | Heat capacity (kJ/(m³ K)) | Mean speed (km/s) | Mean width (THz) | Particle conductivity (mW/(m K)) |
| --- | --- | --- | --- | --- | --- |
| 1 | 0.71 | 9.5 | 0.863 | 0.0119 | 45.1 |
| 2 | 0.86 | 9.5 | 1.070 | 0.0219 | 45.9 |
| 3 | 0.90 | 9.6 | 1.067 | 0.0279 | 44.1 |
| 4 | 0.92 | 10.2 | 1.046 | 0.0231 | 44.4 |
| 5 | 0.98 | 10.2 | 0.894 | 0.0201 | 43.0 |
| 6 | 1.05 | 10.2 | 0.977 | 0.0178 | 72.8 |
| 7 | 1.11 | 10.2 | 0.942 | 0.0243 | 50.9 |
| 8 | 1.16 | 10.2 | 0.880 | 0.0197 | 36.6 |
| 9 | 1.26 | 10.2 | 0.749 | 0.0236 | 61.2 |
| 10 | 1.31 | 10.2 | 0.710 | 0.0404 | 40.2 |
| 11 | 1.34 | 10.2 | 0.681 | 0.0429 | 26.6 |
| 12 | 1.46 | 10.2 | 0.665 | 0.0285 | 27.5 |
| 13 | 1.51 | 10.2 | 0.582 | 0.0237 | 14.2 |
| 14 | 1.54 | 10.2 | 0.498 | 0.0238 | 11.8 |
| 15 | 1.61 | 10.2 | 0.643 | 0.0274 | 23.2 |
| 16 | 1.67 | 10.2 | 0.519 | 0.0311 | 14.0 |
| 17 | 1.73 | 10.2 | 0.607 | 0.0279 | 12.5 |
| 18 | 1.78 | 10.2 | 0.359 | 0.0258 | 5.7 |
| 19 | 1.85 | 10.2 | 0.353 | 0.0247 | 6.2 |
| 20 | 1.86 | 10.2 | 0.251 | 0.0288 | 2.7 |
| 21 | 1.89 | 10.2 | 0.403 | 0.0278 | 11.5 |
| 22 | 1.93 | 10.2 | 0.298 | 0.0272 | 6.2 |
| 23 | 2.02 | 10.2 | 0.195 | 0.0322 | 1.3 |
| 24 | 2.05 | 10.2 | 0.271 | 0.0305 | 2.6 |
| 25 | 2.09 | 10.2 | 0.232 | 0.0355 | 1.3 |
| 26 | 2.11 | 10.2 | 0.180 | 0.0273 | 1.3 |
| 27 | 2.14 | 10.2 | 0.174 | 0.0312 | 1.2 |
| 28 | 2.17 | 10.2 | 0.224 | 0.0324 | 1.2 |
| 29 | 2.19 | 10.2 | 0.238 | 0.0358 | 1.4 |
| 30 | 2.23 | 10.2 | 0.320 | 0.0342 | 4.0 |
| 31 | 2.25 | 10.1 | 0.185 | 0.0464 | 0.8 |
| 32 | 2.28 | 10.1 | 0.235 | 0.0508 | 1.2 |
| 33 | 2.32 | 10.1 | 0.142 | 0.0503 | 0.5 |
| 34 | 2.37 | 10.1 | 0.332 | 0.0605 | 3.6 |
| 35 | 2.41 | 10.1 | 0.304 | 0.0413 | 2.0 |
| 36 | 2.45 | 10.1 | 0.228 | 0.0521 | 0.9 |
| 37 | 2.47 | 10.1 | 0.241 | 0.0550 | 1.1 |
| 38 | 2.50 | 10.1 | 0.267 | 0.0431 | 1.5 |
| 39 | 2.53 | 10.1 | 0.293 | 0.0321 | 2.1 |
| 40 | 2.57 | 10.1 | 0.213 | 0.0657 | 0.8 |
| 41 | 2.60 | 10.1 | 0.297 | 0.0566 | 2.3 |
| 42 | 2.63 | 10.1 | 0.299 | 0.0425 | 2.1 |
| 43 | 2.66 | 10.1 | 0.351 | 0.0637 | 2.6 |
| 44 | 2.70 | 10.1 | 0.366 | 0.0509 | 3.0 |
| 45 | 2.73 | 10.1 | 0.345 | 0.0482 | 2.6 |
| 46 | 2.86 | 10.1 | 0.175 | 0.0861 | 0.6 |
| 47 | 3.05 | 10.1 | 0.305 | 0.0975 | 0.8 |
| 48 | 3.27 | 10.0 | 0.518 | 0.1041 | 1.8 |
| 49 | 3.31 | 10.0 | 0.452 | 0.0911 | 1.6 |
| 50 | 3.32 | 10.0 | 0.474 | 0.0940 | 1.8 |
| 51 | 3.39 | 10.0 | 0.464 | 0.1150 | 1.4 |
| 52 | 3.85 | 9.9 | 0.181 | 0.5204 | 0.4 |
| 53 | 3.90 | 9.9 | 0.118 | 0.6751 | 0.1 |
| 54 | 4.18 | 9.9 | 0.448 | 0.1500 | 1.6 |
| 55 | 4.33 | 9.9 | 0.414 | 0.1592 | 1.3 |
| 56 | 4.44 | 9.8 | 0.293 | 0.1739 | 0.4 |
| 57 | 4.53 | 9.8 | 0.378 | 0.1953 | 0.7 |
| 58 | 4.56 | 9.8 | 0.294 | 0.1956 | 0.3 |
| 59 | 4.67 | 9.8 | 0.285 | 0.2340 | 0.4 |
| 60 | 4.70 | 9.8 | 0.278 | 0.3322 | 0.3 |
| 61 | 4.75 | 9.8 | 0.179 | 0.2274 | 0.1 |
| 62 | 4.80 | 9.8 | 0.213 | 0.2429 | 0.2 |
| 63 | 4.83 | 9.8 | 0.165 | 0.2072 | 0.1 |
| 64 | 4.85 | 9.8 | 0.174 | 0.2274 | 0.1 |
| 65 | 4.87 | 9.8 | 0.175 | 0.1966 | 0.1 |
| 66 | 4.90 | 9.7 | 0.139 | 1.1824 | 0.1 |
| 67 | 4.99 | 9.7 | 0.055 | 0.2638 | 0.0 |
| 68 | 5.01 | 9.7 | 0.062 | 0.2434 | 0.0 |
| 69 | 5.05 | 9.7 | 0.095 | 0.2017 | 0.0 |
| 70 | 5.09 | 9.7 | 0.147 | 0.2044 | 0.1 |
| 71 | 5.14 | 9.7 | 0.126 | 0.2848 | 0.1 |
| 72 | 5.18 | 9.7 | 0.148 | 0.2281 | 0.1 |
| 73 | 5.21 | 9.7 | 0.107 | 0.2331 | 0.0 |
| 74 | 5.24 | 9.7 | 0.120 | 0.2051 | 0.1 |
| 75 | 5.31 | 9.7 | 0.092 | 0.2132 | 0.0 |
| 76 | 5.38 | 9.6 | 0.168 | 0.3017 | 0.1 |
| 77 | 5.41 | 9.6 | 0.161 | 0.2921 | 0.1 |
| 78 | 5.44 | 9.6 | 0.104 | 0.2547 | 0.0 |
| 79 | 5.46 | 9.6 | 0.103 | 0.2630 | 0.0 |
| 80 | 5.53 | 9.6 | 0.048 | 0.4046 | 0.0 |
| 81 | 5.59 | 9.6 | 0.134 | 0.3289 | 0.1 |
| 82 | 5.69 | 9.6 | 0.163 | 0.3429 | 0.1 |
| 83 | 5.76 | 9.6 | 0.165 | 0.2460 | 0.1 |
| 84 | 5.80 | 9.6 | 0.221 | 0.2683 | 0.1 |
| 85 | 5.83 | 9.5 | 0.143 | 0.2907 | 0.2 |
| 86 | 5.85 | 9.5 | 0.182 | 0.2088 | 0.2 |
| 87 | 5.87 | 9.5 | 0.185 | 0.2326 | 0.2 |
| 88 | 5.89 | 9.5 | 0.166 | 0.2679 | 0.1 |
| 89 | 5.91 | 9.5 | 0.186 | 0.2990 | 0.1 |
| 90 | 6.04 | 9.5 | 0.055 | 0.3817 | 0.0 |
| 91 | 6.07 | 9.5 | 0.061 | 0.3934 | 0.0 |
| 92 | 6.09 | 9.5 | 0.034 | 0.5614 | 0.0 |
| 93 | 6.15 | 9.5 | 0.162 | 0.2196 | 0.1 |
| 94 | 6.18 | 9.5 | 0.149 | 0.2589 | 0.1 |
| 95 | 6.25 | 9.4 | 0.276 | 0.2368 | 0.6 |
| 96 | 6.42 | 9.4 | 0.243 | 0.2105 | 0.3 |
| 97 | 6.49 | 9.4 | 0.219 | 0.3231 | 0.3 |
| 98 | 6.58 | 9.4 | 0.085 | 0.2387 | 0.0 |
| 99 | 6.61 | 9.4 | 0.137 | 0.1679 | 0.1 |
| 100 | 6.66 | 9.3 | 0.190 | 0.1643 | 0.2 |
| 101 | 6.70 | 9.3 | 0.216 | 0.1707 | 0.2 |
| 102 | 6.75 | 9.3 | 0.231 | 0.1480 | 0.3 |
| 103 | 6.80 | 9.3 | 0.309 | 0.1388 | 0.5 |
| 104 | 6.86 | 9.3 | 0.249 | 0.2026 | 0.2 |
| 105 | 6.92 | 9.3 | 0.149 | 0.2257 | 0.1 |
| 106 | 6.96 | 9.3 | 0.179 | 0.2658 | 0.1 |
| 107 | 6.99 | 9.3 | 0.223 | 0.2869 | 0.2 |
| 108 | 7.01 | 9.2 | 0.060 | 0.3641 | 0.0 |
| 109 | 7.03 | 9.2 | 0.102 | 0.3389 | 0.0 |
| 110 | 7.05 | 9.2 | 0.111 | 0.2678 | 0.0 |
| 111 | 7.07 | 9.2 | 0.105 | 0.3462 | 0.0 |
| 112 | 7.10 | 9.2 | 0.179 | 0.3103 | 0.1 |
| 113 | 7.13 | 9.2 | 0.157 | 0.3002 | 0.1 |
| 114 | 7.17 | 9.2 | 0.162 | 0.3382 | 0.1 |
| 115 | 7.32 | 9.2 | 0.274 | 0.3241 | 0.2 |
| 116 | 7.38 | 9.1 | 0.266 | 0.3220 | 0.2 |
| 117 | 7.45 | 9.1 | 0.382 | 0.2682 | 0.3 |
| 118 | 7.51 | 9.1 | 0.318 | 0.3140 | 0.3 |
| 119 | 7.61 | 9.1 | 0.227 | 0.3741 | 0.1 |
| 120 | 7.93 | 9.0 | 0.377 | 0.2702 | 0.5 |
| 121 | 10.01 | 8.3 | 0.009 | 0.1015 | 0.0 |
| 122 | 11.37 | 7.8 | 0.052 | 0.1345 | 0.0 |
| 123 | 11.45 | 7.8 | 0.024 | 0.0964 | 0.0 |
| 124 | 12.14 | 7.6 | 0.019 | 0.1636 | 0.0 |
| 125 | 12.26 | 7.5 | 0.018 | 0.2870 | 0.0 |
| 126 | 13.28 | 7.1 | 0.015 | 0.4327 | 0.0 |

The heat capacity comes to 1.22 MJ/(m³ K), and the last column to 0.709 W/(m K). The mean mode moves at 0.29 km/s and has a width of 0.18 THz, against a mean spacing between branches of 13.29/126 = 0.11 THz. Weighted by the particle conductivity, the median speed is 1.49 km/s, the median lifetime 12 ps and the median mean free path 18 nm.

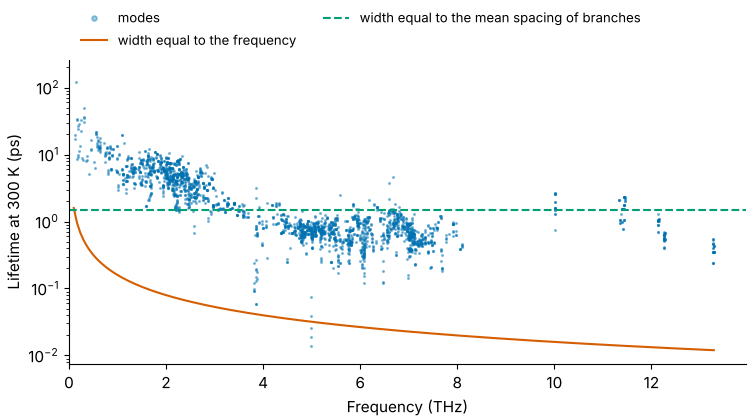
The lifetimes at 300 K of 2,500 modes of S2, picked at random from the mesh's distinct wave vectors. Modes below the dashed line overlap their neighbours, as do some above it where branches crowd. Below the solid line a mode would hardly oscillate, and 3 of those drawn lie there.

#### The conductivity

Conductivities are in W/(m K). x, y and z are the Cartesian axes in which the conventional cell's unit vectors are a = (1.000, 0.005, −0.014), b = (0.000, 1.000, 0.004), c = (−0.066, −0.159, 0.985).

| T (K) | xx | yy | zz | yz | xz | xy | Mean as particles | Mean between branches | Mean in total | Width ÷ frequency, capped at 100%, mean by heat capacity |
| --- | --- | --- | --- | --- | --- | --- | --- | --- | --- | --- |
| 50 | 17.181 | 0.019 | 0.028 | 0.005 | −0.234 | 0.094 | 5.723 | 0.020 | 5.743 | 0.3% |
| 100 | 7.165 | 0.022 | 0.031 | 0.004 | −0.097 | 0.039 | 2.364 | 0.042 | 2.406 | 0.8% |
| 150 | 4.535 | 0.027 | 0.037 | 0.003 | −0.061 | 0.025 | 1.479 | 0.054 | 1.533 | 1.3% |
| 200 | 3.355 | 0.031 | 0.042 | 0.003 | −0.045 | 0.018 | 1.082 | 0.060 | 1.142 | 1.8% |
| 300 | 2.242 | 0.037 | 0.049 | 0.003 | −0.030 | 0.012 | 0.709 | 0.067 | 0.776 | 2.7% |
| 400 | 1.703 | 0.043 | 0.055 | 0.003 | −0.022 | 0.009 | 0.529 | 0.072 | 0.600 | 3.7% |
| 500 | 1.383 | 0.049 | 0.060 | 0.003 | −0.018 | 0.007 | 0.422 | 0.075 | 0.497 | 4.6% |
| 600 | 1.171 | 0.053 | 0.065 | 0.003 | −0.015 | 0.006 | 0.351 | 0.078 | 0.430 | 5.5% |
| 750 | 0.959 | 0.060 | 0.071 | 0.003 | −0.012 | 0.005 | 0.281 | 0.083 | 0.363 | 6.9% |
| 900 | 0.819 | 0.067 | 0.077 | 0.003 | −0.010 | 0.004 | 0.234 | 0.087 | 0.321 | 8.3% |

At 300 K the principal values are 0.0364, 0.0500 and 2.24, and the terms between branches give 9% of the mean. From 300 to 600 K the mean goes as T to the power −0.85, where particles with a classical heat capacity would give −1. The value at 50 K hangs on few modes, and is the least sure.

With the heat capacity C, the mean conductivity gives the diffusivity κ/C, which sets how fast a change of temperature spreads, and the effusivity √(κC), which sets how much heat a surface takes up.

| T (K) | κ (W/(m K)) | C (MJ/(m³ K)) | Diffusivity (mm²/s) | Effusivity (W √s/(m² K)) |
| --- | --- | --- | --- | --- |
| 100 | 2.41 | 0.866 | 2.78 | 1440 |
| 300 | 0.776 | 1.22 | 0.637 | 970 |
| 600 | 0.430 | 1.27 | 0.338 | 740 |

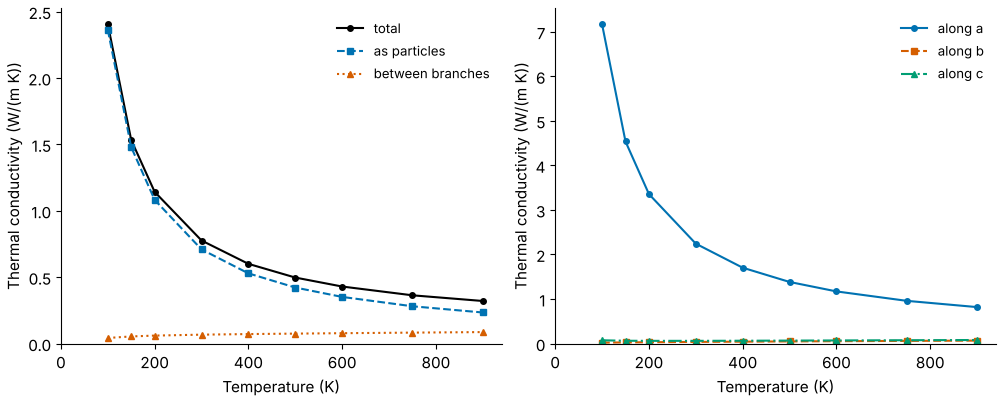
The lattice's thermal conductivity of S2, from the first run (on a mesh, with Lorentzian lines), as the mean over directions with its two parts (left), and in total along the conventional cell's axes (right).

#### Which phonons carry it

| Frequency (THz) | Particle conductivity at 300 K (mW/(m K)) |
| --- | --- |
| 0.00 to 0.66 | 244.9 |
| 0.66 to 1.33 | 264.9 |
| 1.33 to 1.99 | 138.3 |
| 1.99 to 2.66 | 32.1 |
| 2.66 to 3.32 | 12.8 |
| 3.32 to 3.99 | 3.3 |
| 3.99 to 4.65 | 4.6 |
| 4.65 to 5.31 | 1.6 |
| 5.31 to 5.98 | 1.4 |
| 5.98 to 6.64 | 1.6 |
| 6.64 to 7.31 | 2.1 |
| 7.31 to 7.97 | 1.3 |
| 7.97 to 8.64 | 0.1 |
| 8.64 to 9.30 | 0.0 |
| 9.30 to 9.96 | 0.0 |
| 9.96 to 10.63 | 0.0 |
| 10.63 to 11.29 | 0.0 |
| 11.29 to 11.96 | 0.0 |
| 11.96 to 12.62 | 0.0 |
| 12.62 to 13.29 | 0.0 |

| Mean free path up to (nm) | Share of the particle conductivity |
| --- | --- |
| 0.24 | 0.4% |
| 0.48 | 1.1% |
| 0.96 | 2.2% |
| 1.9 | 4.9% |
| 3.9 | 10.8% |
| 7.7 | 23.2% |
| 15 | 45.1% |
| 31 | 70.1% |
| 62 | 96.9% |
| 124 | 99.1% |

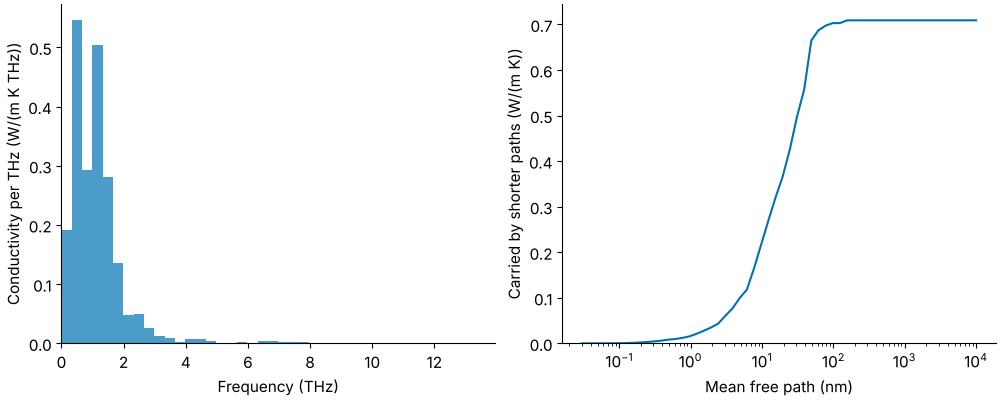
Which phonons of S2 carry the particle part of the conductivity at 300 K, by frequency (left) and accumulated over mean free path (right). Half of it comes from under 1.1 THz, and half from paths shorter than 18 nm.

Walls a distance L apart add a rate of about v/L to each mode. This is the mean conductivity with them, taking the terms between branches as unchanged, beside that of an isotopically pure crystal.

| T (K) | Large crystal | L = 10 nm | L = 30 nm | L = 100 nm | L = 1,000 nm | No isotopes |
| --- | --- | --- | --- | --- | --- | --- |
| 100 | 2.41 | 0.495 | 0.919 | 1.50 | 2.24 | 2.45 |
| 300 | 0.776 | 0.355 | 0.512 | 0.655 | 0.760 | 0.783 |
| 600 | 0.430 | 0.272 | 0.344 | 0.396 | 0.426 | 0.432 |

#### Convergence

At 300 K, as means over directions in W/(m K):

| Run | Wave vectors | Range of the constants (Å) | As particles | Between branches | Total |
| --- | --- | --- | --- | --- | --- |
| Main | 168 | 6.97 | 0.709 | 0.067 | 0.776 |
| Coarser mesh | 30 | 6.97 | 0.755 | 0.063 | 0.819 |
| Coarser mesh and shorter range | 30 | 5.69 | 0.722 | 0.063 | 0.785 |

The runs' differences give an error bar on the mean at 300 K. Where the finer mesh gives more, what a mesh misses is taken to go as its spacing.

| Source | Arithmetic | Change (W/(m K)) |
| --- | --- | --- |
| Mesh | 0.819 − 0.776 | 0.043 |
| Range of the constants | 0.785 − 0.819 | −0.034 |

The root of the sum of their squares is 0.055 W/(m K).

A finite mesh misses the longest sound waves, and relaxation times treat collisions that keep the crystal momentum as if they resisted the flow. Both tend to make the value too low, and leaving out four-phonon scattering and defects makes it too high.

### The polymorph's values

At 300 K the mean is 0.78 ± 0.05 W/(m K). That bar is the mean's alone, and covers the mesh and the range of the third-order constants, but those constants weren't tested against DFT for S2. It doesn't cover the harmonic supercell's size, four-phonon scattering, the shift of frequencies with temperature or defects, which may matter more.

At 300 K S2 conducts 2.24, 0.0375 and 0.0615 W/(m K) along its conventional axes a, b and c. Half of its particle part comes from mean free paths under 18 nm, and grains of 30 nm would bring the mean down to 0.512 W/(m K).

The formula for the coherence counts beating within one layer, chain or molecular unit as flow, even where no force joins that unit to the next. So it can overstate the conductivity across weak bonds, and with it the mean, which the bar doesn't cover. This is the lattice's part alone. If it is a metal, as in the DFT that relaxed it, the electrons carry heat too and scatter the phonons, and both are left out. For these phonons DFT's structure of S2 was relaxed afresh in PET-OMat, which changed it by −0.8% in volume and up to 0.39 Å in an atom's place. The phonons are those of the result, which can differ from the search's structure too. With the force constants interpolated between the supercell's own wave vectors, S2 has imaginary modes down to 0.12i THz, which are left out of any sum that meets them. At q = (0, 0, 1/6) in the conventional cell's reciprocal axes, interpolation gives 0.12i THz, and a supercell that holds that wave vector gives 0.12i THz. So the potential has a weak instability there, and values that hang on the lowest modes are unsure. The potential has no spins, so magnetic order, its heat capacity and its coupling to the lattice are left out. No separate long-range electric term is added to the phonons, so the splitting of longitudinal from transverse optical modes is missing at Γ and rough near it. The values are for a perfect crystal, and assume that the phase survives at each temperature.

The terms between branches here have Lorentzian lines, which overstate the pairs of modes that lie far apart in frequency. A rough test took the modes as damped oscillators instead, with 16 wave vectors, a small supercell and the widths found before. At 300 K it lowers the mean conductivity of S2 by 1%, or 26% in the worst direction. So the values with Lorentzians are probably too high by about that much, which their bars don't cover.

Further known sources of error: the Lorentzian lines, which overstate the terms between branches.

## Inelastic neutron scattering of polymorph S2

The potential here is PET-OMat (pet-omat-s v1.0.0), an open one that learned PBE and covers these elements. It has no spin–orbit coupling, and no bar covers that. Np is given a mass of 237.05, and the heat and damage of radioactive decay are left out.

A neutron that creates a phonon loses that phonon's energy, so the scattering at each momentum transfer Q maps the spectrum. For one mode of angular frequency ω and eigenvector e, the strength is |Σ b·exp(−Q·U·Q/2)·(Q·e)/√m|²·(n + 1)·ħ/(2ω). Σ runs over the primitive cell's N atoms, b is the natural element's coherent scattering length in pymatgen's table, U the atom's mean square displacement, m its mass and n the mode's occupation. The dynamical matrix is taken at Q with the atoms' positions in its phases, so e already holds the phase factor through which the atoms interfere. S(Q, E) is the sum of the strengths in an energy bin, averaged over the directions of Q, and divided by N and by the bin's width. Modes under 0.1 THz are left out.

### Polymorph S2

The phonons are PET-OMat's, from a supercell of 336 atoms. In each of 40 shells of Q, 0.25 1/Å thick, 100 vectors were drawn at random. The table gives S(Q, E) in thousandths of fm² per meV and atom, averaged over ranges of Q in 1/Å. Empty rows are skipped. Below the optical modes the scattering comes from few of the vectors, and is the least sure. Warming fills the low modes, but its thermal factor also weakens every one-phonon line, so the warm spectrum can lie under the cold one at high energies.

| Energy (meV) | 20 K, Q 0 to 2 | 20 K, Q 2 to 4 | 20 K, Q 4 to 6 | 20 K, Q 6 to 8 | 20 K, Q 8 to 10 | 300 K, Q 2 to 10 |
| --- | --- | --- | --- | --- | --- | --- |
| 0.0 to 1.4 | 28.4 | 286.5 | 691.2 | 1192.3 | 2106.6 | 3305.2 |
| 1.4 to 2.9 | 8.4 | 142.9 | 262.5 | 504.5 | 678.4 | 988.3 |
| 2.9 to 4.3 | 6.1 | 86.3 | 214.5 | 373.4 | 544.7 | 527.4 |
| 4.3 to 5.7 | 7.1 | 88.9 | 208.1 | 386.4 | 533.9 | 463.2 |
| 5.7 to 7.1 | 10.5 | 114.4 | 285.4 | 490.5 | 685.0 | 453.4 |
| 7.1 to 8.6 | 10.7 | 114.3 | 298.0 | 493.0 | 702.5 | 391.7 |
| 8.6 to 10.0 | 15.2 | 157.2 | 397.8 | 677.1 | 974.0 | 487.9 |
| 10.0 to 11.4 | 13.3 | 111.3 | 267.9 | 473.3 | 641.8 | 287.3 |
| 11.4 to 12.9 | 7.9 | 60.5 | 144.0 | 241.7 | 335.9 | 144.0 |
| 12.9 to 14.3 | 5.0 | 31.6 | 88.0 | 140.8 | 200.6 | 66.6 |
| 14.3 to 15.7 | 4.1 | 22.4 | 64.8 | 110.5 | 142.1 | 47.3 |
| 15.7 to 17.1 | 6.2 | 41.1 | 97.3 | 164.7 | 230.6 | 69.9 |
| 17.1 to 18.6 | 6.4 | 43.8 | 100.4 | 180.4 | 246.2 | 80.3 |
| 18.6 to 20.0 | 11.1 | 76.6 | 192.4 | 337.4 | 486.3 | 166.4 |
| 20.0 to 21.4 | 12.9 | 86.1 | 218.6 | 374.2 | 559.7 | 179.9 |
| 21.4 to 22.9 | 11.9 | 76.6 | 189.2 | 334.0 | 464.6 | 146.8 |
| 22.9 to 24.3 | 9.8 | 59.9 | 148.0 | 264.5 | 378.1 | 108.3 |
| 24.3 to 25.7 | 10.8 | 60.7 | 163.0 | 281.0 | 396.2 | 111.9 |
| 25.7 to 27.1 | 4.3 | 26.0 | 65.5 | 108.0 | 160.0 | 43.0 |
| 27.1 to 28.6 | 8.6 | 49.8 | 122.8 | 222.9 | 311.9 | 80.0 |
| 28.6 to 30.0 | 9.3 | 50.5 | 128.1 | 226.7 | 334.2 | 86.5 |
| 30.0 to 31.4 | 3.7 | 18.2 | 45.7 | 81.4 | 119.1 | 29.2 |
| 31.4 to 32.9 | 1.3 | 5.9 | 17.9 | 30.5 | 40.8 | 7.8 |
| 32.9 to 34.3 | 0.4 | 2.2 | 5.2 | 8.0 | 11.1 | 2.4 |
| 40.0 to 41.4 | 0.3 | 1.3 | 4.5 | 7.3 | 11.5 | 2.6 |
| 41.4 to 42.9 | 0.1 | 0.4 | 1.1 | 2.1 | 3.2 | 0.7 |
| 45.7 to 47.2 | 0.3 | 1.4 | 3.9 | 7.9 | 10.9 | 3.3 |
| 47.2 to 48.6 | 0.5 | 1.8 | 6.1 | 10.9 | 13.2 | 4.3 |
| 50.0 to 51.4 | 0.8 | 2.9 | 9.3 | 14.9 | 24.3 | 5.9 |
| 54.3 to 55.7 | 0.4 | 1.4 | 4.4 | 8.4 | 10.0 | 2.7 |

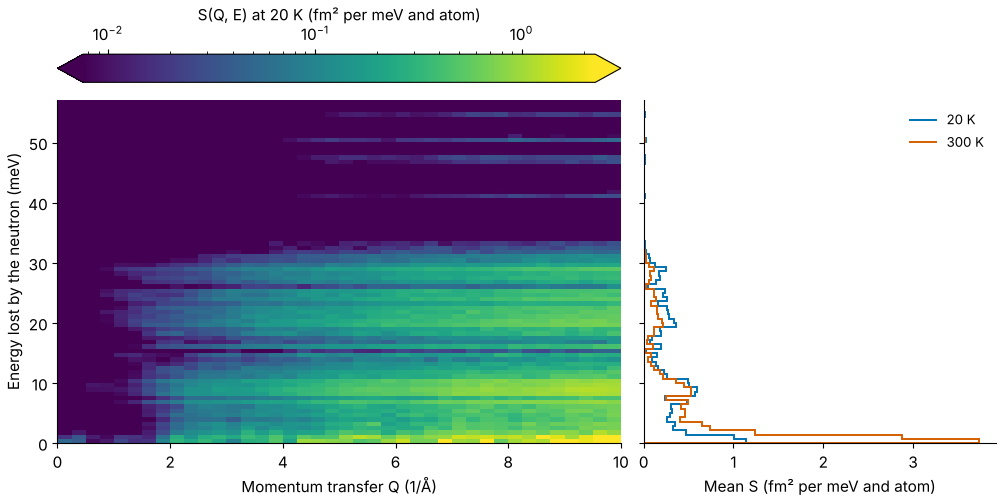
The coherent one-phonon scattering by a powder of S2 at 20 K (left, on a logarithmic scale), and its mean over Q from 2 to 10 1/Å at two temperatures (right). The speckle comes from sampling 100 vectors in each shell of Q.

These are the peaks of the mean spectrum at 20 K. A peak is a bin, 0.71 meV wide, that stands over three combined standard errors above the dip between it and any higher one. The search starts after the first bin that lies wholly above 0.1 THz, and at most the ten highest are listed. The spectrum is highest at 1.1 meV, with S = 1.0026 ±0.0769, but that bin doesn't pass this test, so the table omits it.

| Energy (meV) | THz | S (fm² per meV and atom) | Standard error of S over ten batches of directions |
| --- | --- | --- | --- |
| 6.8 | 1.64 | 0.4806 | ±0.0033 |
| 8.9 | 2.16 | 0.5950 | ±0.0074 |
| 14.6 | 3.54 | 0.1463 | ±0.0090 |
| 16.1 | 3.89 | 0.1983 | ±0.0021 |
| 19.6 | 4.75 | 0.3600 | ±0.0031 |
| 23.9 | 5.79 | 0.2651 | ±0.0060 |
| 27.5 | 6.65 | 0.1830 | ±0.0023 |
| 28.9 | 7.00 | 0.2453 | ±0.0020 |
| 47.5 | 11.49 | 0.0160 | ±0.0002 |
| 50.4 | 12.18 | 0.0215 | ±0.0008 |

### Limits

The bars cover the sampling alone. Incoherent scattering, absorption, scattering by several phonons and the modes' widths are left out, as is which Q and E an instrument can reach. For these phonons DFT's structure of S2 was relaxed afresh in PET-OMat, which changed it by −0.8% in volume and up to 0.39 Å in an atom's place. The phonons are those of the result, which can differ from the search's structure too. With the force constants interpolated between the supercell's own wave vectors, S2 has imaginary modes down to 0.12i THz, which are left out of any sum that meets them. At q = (0, 0, 1/6) in the conventional cell's reciprocal axes, interpolation gives 0.12i THz, and a supercell that holds that wave vector gives 0.12i THz. So the potential has a weak instability there, and values that hang on the lowest modes are unsure. No separate long-range electric term is added to the phonons, so the splitting of longitudinal from transverse optical modes is missing at Γ and rough near it. The potential has no spins, and magnetic scattering is left out.

## Powder patterns and thermal motion of polymorph S2

DFT here is VASP in r²SCAN+rVV10.

The potential here is PET-OMat (pet-omat-s v1.0.0), an open one that learned PBE and covers these elements. It has no spin–orbit coupling, and no bar covers that. Np is given a mass of 237.05, and the heat and damage of radioactive decay are left out.

A powder pattern is how a laboratory would recognise the phase. The lines' places follow from the cell by Bragg's law, λ = 2d sin θ, and their strengths from the structure factor F = Σ f·exp(−2π² g·U·g)·exp(2πi g·r), summed over the atoms. Here g is the reciprocal vector of length 1/d, r an atom's place, U its tensor of mean square displacements, and f its scattering strength. For X-rays f starts at the atomic number and falls with sin θ/λ, and for neutrons it's a fixed length, which doesn't grow with the atomic number. Both come from standard tables for neutral, natural atoms. The wavelength is set to λ = 1.5406 Å (copper Kα₁) throughout.

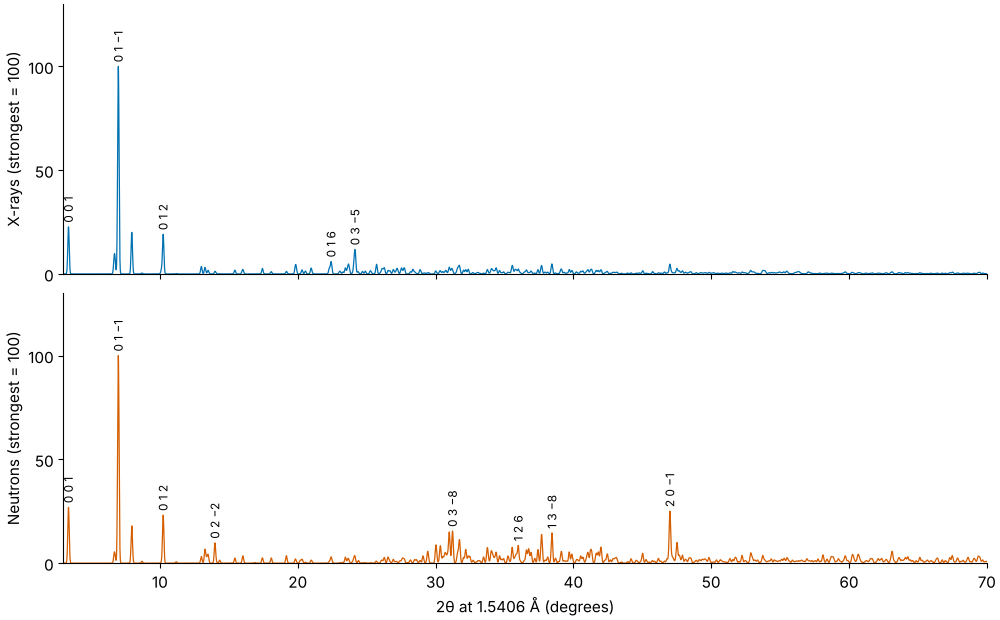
The calculated powder pattern of S2, for X-rays (top) and neutrons (bottom). Lines are given a full width of 0.12°, and some strong peaks are labelled, in the conventional cell of S2, by the reflection that adds the most at their top.

### Polymorph S2

DFT's static cell, in P1, has a = 3.865, b = 13.387 and c = 26.605 Å, with α = 99.3°, β = 92.9° and γ = 90.3°. No thermal expansion could be calculated for it, so that cell is used, and a warm sample's lines would shift.

#### Thermal motion

An atom of mass m has U = Σ E·e·e*/(m·ω²), averaged over the mesh's wave vectors and summed over the branches, where E is a mode's energy with its zero-point part and e the atom's part of its eigenvector. These come from PET-OMat's harmonic phonons, on a mesh of 20×6×4. A finite mesh misses a little of the longest waves' motion. At 300 K the distinct sites have the following, in Å², with B = 8π²U for the mean.

| Element and Wyckoff letter | x | y | z | Least U | Middle | Greatest | Mean U | B |
| --- | --- | --- | --- | --- | --- | --- | --- | --- |
| P a | 0.5556 | 0.6377 | 0.0984 | 0.0154 | 0.0202 | 0.0311 | 0.0222 | 1.76 |
| P a | 0.6062 | 0.7532 | 0.2351 | 0.0139 | 0.0202 | 0.0480 | 0.0274 | 2.16 |
| P a | 0.5770 | 0.7788 | 0.1528 | 0.0137 | 0.0182 | 0.0338 | 0.0219 | 1.73 |
| P a | 0.3603 | 0.2502 | 0.5644 | 0.0149 | 0.0174 | 0.0292 | 0.0205 | 1.62 |
| P a | 0.3756 | 0.1354 | 0.6156 | 0.0133 | 0.0172 | 0.0270 | 0.0191 | 1.51 |
| P a | 0.9292 | 0.3668 | 0.7572 | 0.0152 | 0.0178 | 0.0242 | 0.0191 | 1.51 |
| P a | 0.4052 | 0.2207 | 0.6947 | 0.0164 | 0.0184 | 0.0251 | 0.0200 | 1.58 |
| P a | 0.9745 | 0.3379 | 0.8876 | 0.0138 | 0.0166 | 0.0251 | 0.0185 | 1.46 |
| P a | 0.9575 | 0.4526 | 0.8362 | 0.0123 | 0.0156 | 0.0232 | 0.0170 | 1.34 |
| Cl a | 0.5271 | 0.8288 | 0.0090 | 0.0205 | 0.0256 | 0.0507 | 0.0322 | 2.54 |
| Cl a | 0.5144 | 0.3791 | 0.0007 | 0.0209 | 0.0218 | 0.0443 | 0.0290 | 2.29 |
| Cl a | 0.6085 | 0.0525 | 0.2266 | 0.0230 | 0.0260 | 0.0766 | 0.0419 | 3.30 |
| Cl a | 0.5780 | 0.4607 | 0.1708 | 0.0254 | 0.0311 | 0.0719 | 0.0428 | 3.38 |
| Cl a | 0.0674 | 0.9685 | 0.1151 | 0.0300 | 0.0364 | 0.0383 | 0.0349 | 2.75 |
| Cl a | 0.1162 | 0.5534 | 0.2754 | 0.0322 | 0.0440 | 0.0738 | 0.0500 | 3.95 |
| Cl a | 0.5177 | 0.1445 | 0.0238 | 0.0212 | 0.0252 | 0.1123 | 0.0529 | 4.18 |
| Cl a | 0.8205 | 0.2078 | 0.4509 | 0.0219 | 0.0226 | 0.0489 | 0.0311 | 2.46 |
| Cl a | 0.1381 | 0.9468 | 0.3167 | 0.0230 | 0.0423 | 0.0860 | 0.0505 | 3.99 |
| Cl a | 0.3993 | 0.4774 | 0.6649 | 0.0184 | 0.0202 | 0.0252 | 0.0212 | 1.68 |
| Cl a | 0.3235 | 0.9926 | 0.4757 | 0.0179 | 0.0192 | 0.0695 | 0.0355 | 2.80 |
| Cl a | 0.8166 | 0.4417 | 0.4267 | 0.0263 | 0.0281 | 0.0959 | 0.0501 | 3.96 |
| Cl a | 0.8605 | 0.9281 | 0.5850 | 0.0221 | 0.0325 | 0.0402 | 0.0316 | 2.49 |
| Cl a | 0.8609 | 0.4580 | 0.5526 | 0.0232 | 0.0335 | 0.0414 | 0.0327 | 2.58 |
| Cl a | 0.6584 | 0.7418 | 0.3825 | 0.0231 | 0.0246 | 0.1424 | 0.0634 | 5.00 |
| Cl a | 0.9315 | 0.6565 | 0.7496 | 0.0185 | 0.0218 | 0.0460 | 0.0288 | 2.27 |
| Cl a | 0.0115 | 0.5969 | 0.9800 | 0.0173 | 0.0173 | 0.0534 | 0.0293 | 2.31 |
| Cl a | 0.9349 | 0.1103 | 0.7870 | 0.0179 | 0.0230 | 0.0248 | 0.0219 | 1.73 |
| Cl a | 0.4726 | 0.6592 | 0.8676 | 0.0212 | 0.0297 | 0.0310 | 0.0273 | 2.15 |
| Cl a | 0.4734 | 0.1291 | 0.8984 | 0.0214 | 0.0353 | 0.0403 | 0.0323 | 2.55 |
| Cl a | 0.4020 | 0.9314 | 0.7026 | 0.0196 | 0.0238 | 0.0501 | 0.0312 | 2.46 |
| Np a | 0.0829 | 0.6090 | 0.1765 | 0.0143 | 0.0252 | 0.0340 | 0.0245 | 1.93 |
| Np a | 0.1002 | 0.9102 | 0.2099 | 0.0149 | 0.0192 | 0.0448 | 0.0263 | 2.08 |
| Np a | 0.1339 | 0.7475 | 0.3122 | 0.0175 | 0.0218 | 0.0766 | 0.0386 | 3.05 |
| Np a | 0.0477 | 0.7732 | 0.0705 | 0.0130 | 0.0216 | 0.0316 | 0.0221 | 1.74 |
| Np a | 0.8470 | 0.0922 | 0.5355 | 0.0125 | 0.0161 | 0.0357 | 0.0214 | 1.69 |
| Np a | 0.8885 | 0.3210 | 0.6414 | 0.0117 | 0.0187 | 0.0260 | 0.0188 | 1.48 |
| Np a | 0.8957 | 0.0559 | 0.6771 | 0.0129 | 0.0217 | 0.0242 | 0.0196 | 1.55 |
| Np a | 0.3353 | 0.3610 | 0.4838 | 0.0163 | 0.0253 | 0.0457 | 0.0291 | 2.30 |
| Np a | 0.4460 | 0.2663 | 0.8104 | 0.0110 | 0.0193 | 0.0236 | 0.0180 | 1.42 |
| Np a | 0.4870 | 0.4944 | 0.9160 | 0.0113 | 0.0145 | 0.0285 | 0.0181 | 1.43 |
| Np a | 0.9995 | 0.2250 | 0.9676 | 0.0147 | 0.0227 | 0.0456 | 0.0277 | 2.19 |
| Np a | 0.4378 | 0.5317 | 0.7747 | 0.0119 | 0.0184 | 0.0219 | 0.0174 | 1.37 |

| T (K) | Mean U of P | Mean U of Cl | Mean U of Np |
| --- | --- | --- | --- |
| 0 | 0.0028 | 0.0041 | 0.0013 |
| 100 | 0.0078 | 0.0132 | 0.0080 |
| 200 | 0.0141 | 0.0248 | 0.0157 |
| 300 | 0.0206 | 0.0367 | 0.0235 |
| 400 | 0.0273 | 0.0487 | 0.0313 |
| 600 | 0.0406 | 0.0728 | 0.0468 |
| 900 | 0.0608 | 0.1091 | 0.0702 |

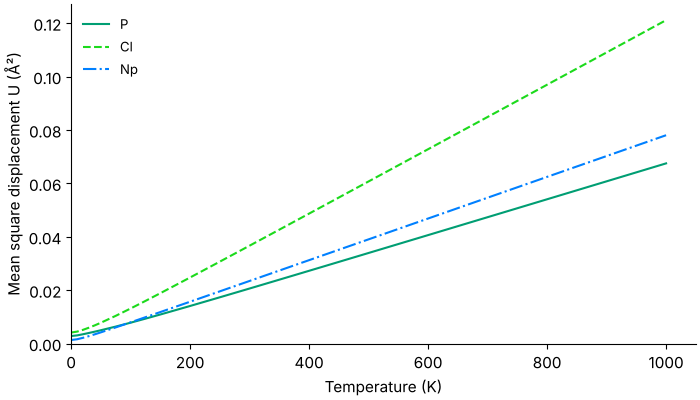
The harmonic mean square displacement along one direction in S2, averaged over directions and over each element's atoms. What remains at 0 K is zero-point motion.

#### The strongest X-ray line, worked through

For 0 1 −1, d = 12.6484 Å, so 2θ = 6.98° and sin θ/λ = 0.0395 per Å. Each element's sum is over its atoms in the calculated cell of 42, and holds their phases and thermal factors.

| Element | f (electrons) | Sum, real part | Imaginary part |
| --- | --- | --- | --- |
| P | 14.65 | −7.478 | −3.261 |
| Cl | 16.69 | 0.628 | −0.181 |
| Np | 91.86 | −5.623 | −2.550 |

Adding f times each sum gives |F| = 678.4 electrons. The line's strength is |F|² times the number of equivalent reflections, 2, times the Lorentz and polarisation factor (1 + cos²2θ)/(sin²θ·cos θ) = 536.2. Neutrons have the same form without the factor 1 + cos²2θ.

#### Lines

From 2θ = 3.1° to 70°, 230 distinct reflections reach 1% of the strongest for X-rays or for neutrons. These are the 150 strongest. Reflections that overlap are listed apart.

| h k l | d (Å) | 2θ (°) | Equivalents | X-ray F (electrons) | X-ray strength (strongest = 100) | Neutron F (fm) | Neutron strength (strongest = 100) |
| --- | --- | --- | --- | --- | --- | --- | --- |
| 0 0 1 | 26.2207 | 3.37 | 2 | 155.6 | 22.7 | 25.6 | 26.9 |
| 0 1 0 | 13.2108 | 6.69 | 2 | 164.1 | 6.4 | 18.6 | 3.6 |
| 0 0 2 | 13.1104 | 6.74 | 2 | 142.2 | 4.7 | 15.8 | 2.6 |
| 0 1 −1 | 12.6484 | 6.98 | 2 | 678.4 | 100.0 | 102.3 | 100.0 |
| 0 1 1 | 11.0989 | 7.96 | 2 | 346.2 | 20.0 | 49.4 | 18.0 |
| 0 0 3 | 8.7402 | 10.11 | 2 | 135.3 | 1.9 | 9.6 | 0.4 |
| 0 1 2 | 8.6339 | 10.24 | 2 | 434.8 | 19.0 | 72.0 | 23.1 |
| 0 1 3 | 6.8008 | 13.01 | 2 | 240.5 | 3.6 | 33.8 | 3.2 |
| 0 2 −1 | 6.6657 | 13.27 | 2 | 230.3 | 3.2 | 49.6 | 6.6 |
| 0 2 0 | 6.6054 | 13.39 | 2 | 43.8 | 0.1 | 29.3 | 2.3 |
| 0 0 4 | 6.5552 | 13.50 | 2 | 173.8 | 1.7 | 39.2 | 4.0 |
| 0 2 −2 | 6.3242 | 13.99 | 2 | 145.9 | 1.1 | 63.1 | 9.6 |
| 0 2 1 | 6.1732 | 14.34 | 2 | 42.9 | 0.1 | 24.9 | 1.4 |
| 0 2 −3 | 5.7346 | 15.44 | 2 | 205.2 | 1.8 | 35.2 | 2.4 |
| 0 1 4 | 5.5270 | 16.02 | 2 | 214.1 | 1.9 | 42.9 | 3.4 |
| 0 2 −4 | 5.0818 | 17.44 | 2 | 279.6 | 2.7 | 40.4 | 2.5 |
| 0 2 3 | 4.9022 | 18.08 | 2 | 186.5 | 1.1 | 41.6 | 2.5 |
| 0 1 5 | 4.6245 | 19.18 | 2 | 210.9 | 1.2 | 52.8 | 3.6 |
| 0 2 −5 | 4.4746 | 19.83 | 2 | 326.9 | 2.8 | 37.7 | 1.7 |
| 0 3 −1 | 4.4622 | 19.88 | 2 | 309.6 | 2.5 | 20.4 | 0.5 |
| 0 2 4 | 4.3169 | 20.56 | 2 | 240.2 | 1.4 | 20.7 | 0.5 |
| 0 3 1 | 4.2324 | 20.97 | 2 | 343.0 | 2.7 | 35.2 | 1.3 |
| 0 3 2 | 3.9845 | 22.29 | 2 | 360.4 | 2.7 | 29.6 | 0.8 |
| 0 1 6 | 3.9624 | 22.42 | 2 | 509.9 | 5.3 | 53.3 | 2.7 |
| 1 0 1 | 3.7893 | 23.46 | 2 | 395.8 | 2.9 | 57.2 | 2.9 |
| 0 1 −7 | 3.7672 | 23.60 | 2 | 285.3 | 1.5 | 29.1 | 0.7 |
| 1 0 −2 | 3.7560 | 23.67 | 2 | 426.2 | 3.3 | 46.9 | 1.9 |
| 0 0 7 | 3.7458 | 23.73 | 2 | 338.2 | 2.1 | 19.3 | 0.3 |
| 1 1 0 | 3.6904 | 24.10 | 2 | 461.0 | 3.7 | 37.8 | 1.2 |
| −1 1 1 | 3.6842 | 24.14 | 2 | 437.9 | 3.3 | 47.7 | 1.9 |
| 0 3 −5 | 3.6779 | 24.18 | 2 | 613.5 | 6.5 | 20.6 | 0.4 |
| 1 1 −3 | 3.5224 | 25.26 | 2 | 297.3 | 1.4 | 15.8 | 0.2 |
| 0 1 7 | 3.4599 | 25.73 | 2 | 476.2 | 3.4 | 21.8 | 0.3 |
| 0 3 −6 | 3.3879 | 26.28 | 2 | 441.1 | 2.8 | 61.8 | 2.7 |
| 1 1 −4 | 3.3557 | 26.54 | 2 | 208.3 | 0.6 | 62.8 | 2.7 |
| 0 1 −8 | 3.3086 | 26.93 | 2 | 314.8 | 1.4 | 42.1 | 1.2 |
| 1 −1 4 | 3.2270 | 27.62 | 2 | 121.3 | 0.2 | 51.7 | 1.7 |
| 0 4 1 | 3.2130 | 27.74 | 2 | 425.2 | 2.3 | 50.2 | 1.6 |
| 0 2 −8 | 3.1455 | 28.35 | 2 | 420.9 | 2.2 | 17.4 | 0.2 |
| 0 3 5 | 3.1321 | 28.47 | 2 | 285.6 | 1.0 | 52.1 | 1.6 |
| 0 4 2 | 3.0866 | 28.90 | 2 | 351.2 | 1.5 | 35.3 | 0.7 |
| 0 1 8 | 3.0673 | 29.09 | 2 | 172.9 | 0.3 | 77.5 | 3.5 |
| 1 0 5 | 3.0329 | 29.43 | 2 | 39.8 | 0.0 | 86.5 | 4.2 |
| 1 2 3 | 2.9750 | 30.01 | 2 | 333.1 | 1.2 | 88.0 | 4.2 |
| 1 0 −6 | 2.9713 | 30.05 | 2 | 34.3 | 0.0 | 93.2 | 4.7 |
| 0 1 −9 | 2.9470 | 30.30 | 2 | 304.4 | 1.0 | 66.2 | 2.4 |
| −1 2 4 | 2.9419 | 30.36 | 2 | 273.3 | 0.8 | 112.2 | 6.7 |
| 1 −3 1 | 2.9265 | 30.52 | 2 | 319.1 | 1.1 | 66.7 | 2.4 |
| 0 0 9 | 2.9134 | 30.66 | 2 | 235.8 | 0.6 | 77.3 | 3.1 |
| 1 3 −2 | 2.9049 | 30.75 | 2 | 383.6 | 1.5 | 80.1 | 3.3 |
| 1 −3 2 | 2.8945 | 30.87 | 2 | 173.3 | 0.3 | 84.3 | 3.7 |
| −1 3 1 | 2.8834 | 30.99 | 2 | 441.1 | 2.0 | 136.3 | 9.6 |
| 1 3 0 | 2.8823 | 31.00 | 2 | 334.1 | 1.1 | 99.3 | 5.1 |
| 0 4 −6 | 2.8673 | 31.17 | 2 | 398.8 | 1.6 | 55.7 | 1.6 |
| 1 3 −3 | 2.8638 | 31.21 | 2 | 223.3 | 0.5 | 102.6 | 5.3 |
| 0 3 −8 | 2.8601 | 31.25 | 2 | 312.1 | 1.0 | 144.1 | 10.5 |
| 1 −3 3 | 2.8298 | 31.59 | 2 | 491.8 | 2.4 | 96.1 | 4.6 |
| 1 3 1 | 2.8209 | 31.69 | 2 | 383.9 | 1.4 | 87.7 | 3.8 |
| 1 2 4 | 2.8164 | 31.75 | 2 | 396.8 | 1.5 | 124.2 | 7.6 |
| 1 3 −4 | 2.7921 | 32.03 | 2 | 437.9 | 1.8 | 75.1 | 2.7 |
| −1 2 5 | 2.7793 | 32.18 | 2 | 427.3 | 1.7 | 109.7 | 5.8 |
| 0 4 4 | 2.7747 | 32.24 | 2 | 234.1 | 0.5 | 53.4 | 1.4 |
| 0 2 8 | 2.7635 | 32.37 | 2 | 199.1 | 0.4 | 57.1 | 1.5 |
| 0 1 9 | 2.7530 | 32.50 | 2 | 25.8 | 0.0 | 81.2 | 3.1 |
| 0 5 −2 | 2.6752 | 33.47 | 2 | 159.9 | 0.2 | 63.4 | 1.8 |
| 0 5 −1 | 2.6723 | 33.51 | 2 | 152.0 | 0.2 | 55.5 | 1.4 |
| 0 1 −10 | 2.6552 | 33.73 | 2 | 229.9 | 0.4 | 87.3 | 3.3 |
| 1 2 −7 | 2.6529 | 33.76 | 2 | 343.7 | 1.0 | 63.4 | 1.8 |
| 0 5 −3 | 2.6506 | 33.79 | 2 | 225.2 | 0.4 | 80.9 | 2.9 |
| 1 −1 7 | 2.6321 | 34.03 | 2 | 448.5 | 1.7 | 94.5 | 3.9 |
| 1 3 3 | 2.6263 | 34.11 | 2 | 393.9 | 1.3 | 78.6 | 2.7 |
| −1 2 6 | 2.6146 | 34.27 | 2 | 350.3 | 1.0 | 58.0 | 1.4 |
| −1 3 4 | 2.6049 | 34.40 | 2 | 581.8 | 2.8 | 106.7 | 4.8 |
| 0 5 1 | 2.5874 | 34.64 | 2 | 425.8 | 1.5 | 85.3 | 3.0 |
| 1 1 −8 | 2.5758 | 34.80 | 2 | 283.8 | 0.6 | 66.7 | 1.8 |
| 1 0 −8 | 2.5657 | 34.94 | 2 | 353.8 | 1.0 | 72.2 | 2.1 |
| 1 −2 7 | 2.5445 | 35.24 | 2 | 312.4 | 0.8 | 82.6 | 2.8 |
| 1 −4 2 | 2.5233 | 35.55 | 2 | 546.4 | 2.3 | 112.3 | 5.0 |
| 1 4 −2 | 2.5214 | 35.58 | 2 | 354.8 | 1.0 | 67.1 | 1.8 |
| 1 3 4 | 2.5078 | 35.78 | 2 | 466.2 | 1.6 | 70.6 | 2.0 |
| 1 4 −3 | 2.5016 | 35.87 | 2 | 458.0 | 1.6 | 96.4 | 3.6 |
| 1 2 6 | 2.4924 | 36.01 | 2 | 493.4 | 1.8 | 123.3 | 5.9 |
| −1 2 7 | 2.4542 | 36.58 | 2 | 399.9 | 1.1 | 115.5 | 5.0 |
| 1 4 1 | 2.4452 | 36.73 | 2 | 83.7 | 0.0 | 83.3 | 2.6 |
| 0 5 −6 | 2.4427 | 36.76 | 2 | 274.2 | 0.5 | 82.0 | 2.5 |
| −1 4 2 | 2.4410 | 36.79 | 2 | 76.1 | 0.0 | 76.7 | 2.2 |
| 1 −4 4 | 2.4317 | 36.94 | 2 | 415.0 | 1.2 | 109.2 | 4.4 |
| 0 1 −11 | 2.4151 | 37.20 | 2 | 247.7 | 0.4 | 79.1 | 2.3 |
| 1 4 −5 | 2.4007 | 37.43 | 2 | 466.7 | 1.5 | 119.8 | 5.2 |
| 1 −2 8 | 2.3874 | 37.65 | 2 | 310.3 | 0.6 | 73.2 | 1.9 |
| 1 0 −9 | 2.3864 | 37.66 | 2 | 418.9 | 1.2 | 79.9 | 2.3 |
| 1 3 5 | 2.3841 | 37.70 | 2 | 380.1 | 1.0 | 96.6 | 3.3 |
| 1 −3 7 | 2.3836 | 37.71 | 2 | 508.8 | 1.7 | 141.6 | 7.2 |
| −1 3 6 | 2.3571 | 38.15 | 2 | 318.8 | 0.7 | 78.1 | 2.1 |
| 1 1 8 | 2.3420 | 38.40 | 2 | 453.8 | 1.3 | 70.1 | 1.7 |
| 1 3 −8 | 2.3394 | 38.45 | 2 | 624.5 | 2.5 | 167.9 | 9.7 |
| 1 2 7 | 2.3389 | 38.46 | 2 | 253.5 | 0.4 | 63.7 | 1.4 |
| 1 2 −9 | 2.3388 | 38.46 | 2 | 395.3 | 1.0 | 81.5 | 2.3 |
| 0 5 4 | 2.3238 | 38.72 | 2 | 218.5 | 0.3 | 72.3 | 1.8 |
| 1 4 3 | 2.3036 | 39.07 | 2 | 409.8 | 1.0 | 70.5 | 1.7 |
| 0 4 7 | 2.2997 | 39.14 | 2 | 292.3 | 0.5 | 99.2 | 3.3 |
| 1 0 9 | 2.2685 | 39.70 | 2 | 598.0 | 2.1 | 127.9 | 5.3 |
| 1 −3 8 | 2.2584 | 39.89 | 2 | 497.2 | 1.5 | 106.0 | 3.6 |
| 1 0 −10 | 2.2239 | 40.53 | 2 | 439.0 | 1.1 | 96.4 | 2.9 |
| 0 1 −12 | 2.2142 | 40.72 | 2 | 329.7 | 0.6 | 69.2 | 1.5 |
| 0 6 −4 | 2.1972 | 41.05 | 2 | 455.7 | 1.1 | 100.4 | 3.1 |
| 1 1 9 | 2.1873 | 41.24 | 2 | 428.3 | 1.0 | 96.7 | 2.9 |
| 1 −4 7 | 2.1872 | 41.24 | 2 | 250.3 | 0.3 | 74.0 | 1.7 |
| 0 2 −12 | 2.1824 | 41.34 | 2 | 562.6 | 1.7 | 114.0 | 3.9 |
| −1 5 1 | 2.1682 | 41.62 | 2 | 411.3 | 0.9 | 83.6 | 2.1 |
| 0 4 8 | 2.1585 | 41.82 | 2 | 514.3 | 1.4 | 125.0 | 4.6 |
| 1 4 −8 | 2.1521 | 41.95 | 2 | 335.3 | 0.6 | 85.2 | 2.1 |
| 1 −5 4 | 2.1497 | 42.00 | 2 | 405.3 | 0.9 | 110.2 | 3.6 |
| −1 1 10 | 2.1482 | 42.03 | 2 | 432.0 | 1.0 | 105.9 | 3.3 |
| 1 5 −5 | 2.1273 | 42.46 | 2 | 299.7 | 0.5 | 83.4 | 2.0 |
| 1 4 5 | 2.1259 | 42.49 | 2 | 300.5 | 0.5 | 83.2 | 2.0 |
| −1 4 6 | 2.1075 | 42.88 | 2 | 208.2 | 0.2 | 69.8 | 1.4 |
| 0 3 −12 | 2.0970 | 43.10 | 2 | 288.1 | 0.4 | 76.9 | 1.7 |
| 0 6 −7 | 2.0484 | 44.18 | 2 | 252.6 | 0.3 | 79.7 | 1.7 |
| −1 4 7 | 2.0131 | 44.99 | 2 | 166.2 | 0.1 | 75.1 | 1.5 |
| 0 5 7 | 2.0113 | 45.04 | 2 | 558.7 | 1.4 | 113.7 | 3.4 |
| 1 −1 11 | 2.0020 | 45.26 | 2 | 265.1 | 0.3 | 76.5 | 1.5 |
| 1 1 −12 | 1.9642 | 46.18 | 2 | 261.5 | 0.3 | 81.1 | 1.6 |
| 1 2 10 | 1.9400 | 46.79 | 2 | 280.8 | 0.3 | 80.9 | 1.6 |
| 2 0 −1 | 1.9318 | 47.00 | 2 | 979.7 | 3.9 | 302.3 | 22.2 |
| 2 0 0 | 1.9295 | 47.06 | 2 | 443.6 | 0.8 | 129.6 | 4.1 |
| 2 −1 0 | 1.9131 | 47.49 | 2 | 552.3 | 1.2 | 121.3 | 3.5 |
| 0 5 8 | 1.9115 | 47.53 | 2 | 372.3 | 0.6 | 100.9 | 2.4 |
| 0 7 −4 | 1.8970 | 47.92 | 2 | 496.4 | 1.0 | 106.2 | 2.6 |
| 1 −3 12 | 1.8096 | 50.39 | 2 | 212.1 | 0.2 | 83.6 | 1.5 |
| 0 6 −11 | 1.7660 | 51.72 | 2 | 496.8 | 0.8 | 99.4 | 2.0 |
| 1 0 13 | 1.7501 | 52.23 | 2 | 188.3 | 0.1 | 91.6 | 1.7 |
| 0 3 13 | 1.7309 | 52.85 | 2 | 483.8 | 0.7 | 100.6 | 2.0 |
| 0 2 14 | 1.7300 | 52.88 | 2 | 489.9 | 0.7 | 109.9 | 2.4 |
| 0 5 10 | 1.7268 | 52.99 | 2 | 329.5 | 0.3 | 87.0 | 1.5 |
| 0 6 8 | 1.7046 | 53.73 | 2 | 445.8 | 0.6 | 117.9 | 2.7 |
| 1 4 10 | 1.6802 | 54.58 | 2 | 125.7 | 0.0 | 85.2 | 1.4 |
| 0 2 −16 | 1.6543 | 55.50 | 2 | 380.7 | 0.4 | 96.4 | 1.7 |
| 2 −3 7 | 1.6157 | 56.95 | 2 | 220.2 | 0.1 | 97.3 | 1.7 |
| 2 3 −9 | 1.5864 | 58.10 | 2 | 194.1 | 0.1 | 137.0 | 3.2 |
| 0 3 −17 | 1.5352 | 60.23 | 2 | 382.4 | 0.3 | 132.4 | 2.8 |
| 1 1 15 | 1.5244 | 60.70 | 2 | 317.2 | 0.2 | 104.9 | 1.8 |
| 2 1 −12 | 1.4929 | 62.13 | 2 | 299.7 | 0.2 | 95.3 | 1.4 |
| 1 2 15 | 1.4711 | 63.15 | 2 | 442.9 | 0.4 | 97.2 | 1.4 |
| 2 −2 11 | 1.4623 | 63.58 | 2 | 431.1 | 0.4 | 99.9 | 1.5 |
| −1 2 16 | 1.4517 | 64.10 | 2 | 446.2 | 0.4 | 100.4 | 1.5 |
| 2 4 7 | 1.4484 | 64.26 | 2 | 409.4 | 0.3 | 110.0 | 1.8 |
| −2 4 9 | 1.4307 | 65.15 | 2 | 353.2 | 0.2 | 105.0 | 1.6 |
| −2 5 8 | 1.3866 | 67.49 | 2 | 488.7 | 0.4 | 130.4 | 2.3 |
| 2 5 7 | 1.3661 | 68.65 | 2 | 353.2 | 0.2 | 116.7 | 1.8 |

### Limits

Texture, absorption, anomalous scattering and diffuse scattering are left out. The peaks' angles have no error bar, since PET-OMat's relaxed structure is too far from DFT's for their lines to be compared. No thermal expansion could be calculated for S2, so its cell is the static one, and a warm sample's lines would shift. The neutron pattern is the nuclei's alone, with no magnetic lines. For these phonons DFT's structure of S2 was relaxed afresh in PET-OMat, which changed it by −0.8% in volume and up to 0.39 Å in an atom's place. Only the thermal motion and expansion come from the result, which can differ from the search's structure too. With the force constants interpolated between the supercell's own wave vectors, S2 has imaginary modes down to 0.12i THz, which are left out of any sum that meets them. At q = (0, 0, 1/6) in the conventional cell's reciprocal axes, interpolation gives 0.12i THz, and a supercell that holds that wave vector gives 0.12i THz. So the potential has a weak instability there, and values that hang on the lowest modes are unsure. No separate long-range electric term is added to the phonons, so the splitting of longitudinal from transverse optical modes is missing at Γ and rough near it.

## Local structure and the atoms' vibrations of polymorph S2

The potential here is PET-OMat (pet-omat-s v1.0.0), an open one that learned PBE and covers these elements. It has no spin–orbit coupling, and no bar covers that. Np is given a mass of 237.05, and the heat and damage of radioactive decay are left out.

Total scattering and X-ray absorption fine structure see distances between atoms, blurred by vibration. Neighbours tend to move together, so the blur is less than their separate motions would give. For two atoms joined by the unit vector d, the mean square relative displacement is σ² = d·U₁·d + d·U₂·d − 2⟨(d·u₁)(d·u₂)⟩, where U is an atom's own mean square displacement and the last term is summed over all the phonons with their phases.

### Polymorph S2

The phonons are PET-OMat's, from a supercell of 336 atoms and a mesh of 20×6×4 wave vectors. Distances are those of its static structure, with no thermal expansion.

#### Near contacts

Each row is a set of contacts that symmetry makes equal, in the first shell of its two elements. Two elements are listed if their shortest distance is within 1.25 times the larger of their nearest-neighbour distances. A shell ends at the widest gap in their distances that begins within 1.35 times the shortest. σ² is in Å². The last column is the share of the two atoms' separate motion at 300 K that their moving together removes.

| Pair | Length (Å) | In the primitive cell | σ² at 20 K | σ² at 100 K | σ² at 200 K | σ² at 300 K | σ² at 450 K | σ² at 600 K | Correlation |
| --- | --- | --- | --- | --- | --- | --- | --- | --- | --- |
| P–P | 2.185 | 1 | 0.0025 | 0.0025 | 0.0028 | 0.0033 | 0.0043 | 0.0054 | 93% |
| P–P | 2.210 | 1 | 0.0027 | 0.0028 | 0.0032 | 0.0039 | 0.0053 | 0.0067 | 93% |
| P–P | 2.215 | 1 | 0.0028 | 0.0029 | 0.0033 | 0.0040 | 0.0054 | 0.0069 | 90% |
| P–P | 2.224 | 1 | 0.0029 | 0.0030 | 0.0035 | 0.0043 | 0.0058 | 0.0074 | 87% |
| P–P | 2.225 | 1 | 0.0029 | 0.0030 | 0.0034 | 0.0042 | 0.0057 | 0.0073 | 88% |
| P–P | 2.266 | 1 | 0.0033 | 0.0034 | 0.0041 | 0.0052 | 0.0071 | 0.0091 | 89% |
| Np–P | 2.799 | 1 | 0.0027 | 0.0040 | 0.0065 | 0.0092 | 0.0134 | 0.0176 | 84% |
| Np–P | 2.802 | 1 | 0.0027 | 0.0040 | 0.0064 | 0.0091 | 0.0132 | 0.0174 | 79% |
| Np–P | 2.827 | 1 | 0.0028 | 0.0034 | 0.0050 | 0.0069 | 0.0099 | 0.0130 | 86% |
| Np–P | 2.827 | 1 | 0.0029 | 0.0038 | 0.0059 | 0.0082 | 0.0120 | 0.0158 | 79% |
| Np–P | 2.828 | 1 | 0.0029 | 0.0038 | 0.0059 | 0.0083 | 0.0120 | 0.0159 | 79% |
| Np–P | 2.829 | 1 | 0.0028 | 0.0034 | 0.0050 | 0.0069 | 0.0099 | 0.0131 | 86% |
| Np–P | 2.841 | 1 | 0.0028 | 0.0034 | 0.0051 | 0.0071 | 0.0103 | 0.0136 | 78% |
| Np–P | 2.844 | 1 | 0.0028 | 0.0034 | 0.0052 | 0.0072 | 0.0104 | 0.0136 | 78% |
| Np–P | 2.847 | 2 | 0.0028 | 0.0035 | 0.0052 | 0.0073 | 0.0106 | 0.0139 | 83% |
| Np–P | 2.855 | 1 | 0.0028 | 0.0035 | 0.0053 | 0.0074 | 0.0107 | 0.0141 | 73% |
| Np–P | 2.856 | 1 | 0.0031 | 0.0038 | 0.0058 | 0.0081 | 0.0117 | 0.0154 | 79% |
| Np–P | 2.856 | 1 | 0.0031 | 0.0038 | 0.0058 | 0.0081 | 0.0117 | 0.0154 | 81% |
| Np–P | 2.857 | 1 | 0.0031 | 0.0038 | 0.0058 | 0.0081 | 0.0118 | 0.0155 | 78% |
| Np–P | 2.857 | 1 | 0.0031 | 0.0038 | 0.0058 | 0.0081 | 0.0117 | 0.0154 | 81% |
| Np–P | 2.859 | 1 | 0.0028 | 0.0035 | 0.0053 | 0.0074 | 0.0108 | 0.0142 | 73% |
| Np–P | 2.860 | 1 | 0.0030 | 0.0037 | 0.0055 | 0.0077 | 0.0112 | 0.0147 | 80% |
| Np–P | 2.861 | 1 | 0.0030 | 0.0036 | 0.0054 | 0.0075 | 0.0109 | 0.0143 | 77% |
| Np–P | 2.861 | 1 | 0.0028 | 0.0036 | 0.0054 | 0.0075 | 0.0109 | 0.0143 | 76% |
| Np–P | 2.863 | 1 | 0.0030 | 0.0036 | 0.0054 | 0.0076 | 0.0109 | 0.0144 | 77% |
| Np–P | 2.863 | 1 | 0.0030 | 0.0037 | 0.0056 | 0.0078 | 0.0113 | 0.0149 | 80% |
| Np–P | 2.864 | 1 | 0.0028 | 0.0036 | 0.0054 | 0.0076 | 0.0110 | 0.0145 | 76% |
| Np–P | 2.866 | 1 | 0.0030 | 0.0036 | 0.0054 | 0.0076 | 0.0109 | 0.0144 | 77% |
| Np–P | 2.867 | 1 | 0.0030 | 0.0036 | 0.0054 | 0.0075 | 0.0109 | 0.0144 | 77% |
| Np–P | 2.873 | 1 | 0.0028 | 0.0036 | 0.0054 | 0.0075 | 0.0109 | 0.0143 | 79% |
| Np–P | 2.876 | 1 | 0.0028 | 0.0036 | 0.0054 | 0.0075 | 0.0109 | 0.0144 | 79% |
| Np–P | 2.876 | 1 | 0.0030 | 0.0038 | 0.0058 | 0.0081 | 0.0118 | 0.0156 | 83% |
| Np–P | 2.877 | 1 | 0.0030 | 0.0038 | 0.0058 | 0.0082 | 0.0119 | 0.0156 | 83% |
| Np–P | 2.905 | 1 | 0.0031 | 0.0041 | 0.0063 | 0.0089 | 0.0129 | 0.0170 | 79% |
| Np–P | 2.906 | 1 | 0.0031 | 0.0041 | 0.0063 | 0.0089 | 0.0130 | 0.0171 | 78% |
| Np–P | 2.911 | 2 | 0.0030 | 0.0041 | 0.0064 | 0.0091 | 0.0132 | 0.0174 | 75% |
| Np–P | 2.912 | 1 | 0.0034 | 0.0046 | 0.0072 | 0.0103 | 0.0150 | 0.0198 | 73% |
| Np–P | 2.913 | 2 | 0.0034 | 0.0045 | 0.0072 | 0.0102 | 0.0149 | 0.0197 | 75% |
| Np–P | 2.917 | 1 | 0.0035 | 0.0046 | 0.0074 | 0.0105 | 0.0154 | 0.0203 | 73% |
| Np–P | 2.985 | 1 | 0.0034 | 0.0047 | 0.0074 | 0.0106 | 0.0155 | 0.0204 | 78% |
| Np–P | 2.987 | 1 | 0.0034 | 0.0047 | 0.0075 | 0.0106 | 0.0155 | 0.0205 | 78% |
| Np–P | 3.009 | 1 | 0.0034 | 0.0048 | 0.0077 | 0.0110 | 0.0162 | 0.0214 | 83% |
| Np–P | 3.010 | 1 | 0.0034 | 0.0048 | 0.0078 | 0.0111 | 0.0162 | 0.0214 | 82% |
| Np–P | 3.037 | 1 | 0.0034 | 0.0057 | 0.0097 | 0.0140 | 0.0206 | 0.0273 | 61% |
| Np–P | 3.037 | 1 | 0.0034 | 0.0056 | 0.0095 | 0.0138 | 0.0203 | 0.0268 | 64% |
| Np–P | 3.123 | 1 | 0.0034 | 0.0049 | 0.0079 | 0.0113 | 0.0166 | 0.0219 | 78% |
| Np–P | 3.126 | 1 | 0.0035 | 0.0050 | 0.0081 | 0.0116 | 0.0170 | 0.0225 | 78% |
| Np–P | 3.133 | 1 | 0.0035 | 0.0050 | 0.0082 | 0.0117 | 0.0172 | 0.0227 | 72% |
| Np–P | 3.135 | 1 | 0.0035 | 0.0051 | 0.0083 | 0.0119 | 0.0175 | 0.0231 | 71% |
| Np–P | 3.138 | 1 | 0.0035 | 0.0050 | 0.0082 | 0.0117 | 0.0171 | 0.0226 | 67% |
| Np–P | 3.144 | 1 | 0.0035 | 0.0051 | 0.0085 | 0.0121 | 0.0178 | 0.0235 | 66% |
| Np–Cl | 2.624 | 1 | 0.0023 | 0.0025 | 0.0035 | 0.0047 | 0.0067 | 0.0087 | 97% |
| Np–Cl | 2.653 | 1 | 0.0024 | 0.0027 | 0.0037 | 0.0051 | 0.0073 | 0.0096 | 97% |
| Np–Cl | 2.689 | 1 | 0.0026 | 0.0030 | 0.0044 | 0.0061 | 0.0088 | 0.0116 | 90% |
| Np–Cl | 2.696 | 1 | 0.0026 | 0.0029 | 0.0042 | 0.0057 | 0.0083 | 0.0108 | 87% |
| Np–Cl | 2.697 | 1 | 0.0026 | 0.0029 | 0.0042 | 0.0057 | 0.0083 | 0.0109 | 87% |
| Np–Cl | 2.699 | 1 | 0.0027 | 0.0030 | 0.0044 | 0.0060 | 0.0087 | 0.0114 | 88% |
| Np–Cl | 2.700 | 1 | 0.0027 | 0.0030 | 0.0044 | 0.0061 | 0.0087 | 0.0115 | 88% |
| Np–Cl | 2.707 | 2 | 0.0027 | 0.0030 | 0.0044 | 0.0061 | 0.0088 | 0.0115 | 83% |
| Np–Cl | 2.707 | 1 | 0.0027 | 0.0030 | 0.0044 | 0.0061 | 0.0088 | 0.0115 | 86% |
| Np–Cl | 2.709 | 1 | 0.0027 | 0.0030 | 0.0044 | 0.0061 | 0.0088 | 0.0116 | 86% |
| Np–Cl | 2.711 | 1 | 0.0027 | 0.0031 | 0.0044 | 0.0061 | 0.0088 | 0.0116 | 82% |
| Np–Cl | 2.713 | 1 | 0.0027 | 0.0030 | 0.0044 | 0.0061 | 0.0088 | 0.0116 | 82% |
| Np–Cl | 2.714 | 2 | 0.0027 | 0.0031 | 0.0046 | 0.0063 | 0.0091 | 0.0120 | 85% |
| Np–Cl | 2.728 | 1 | 0.0028 | 0.0033 | 0.0050 | 0.0069 | 0.0100 | 0.0132 | 88% |
| Np–Cl | 2.737 | 1 | 0.0029 | 0.0034 | 0.0052 | 0.0072 | 0.0105 | 0.0138 | 92% |
| Np–Cl | 2.748 | 1 | 0.0029 | 0.0036 | 0.0054 | 0.0076 | 0.0110 | 0.0145 | 84% |
| Np–Cl | 2.756 | 1 | 0.0030 | 0.0036 | 0.0055 | 0.0077 | 0.0111 | 0.0147 | 90% |
| Np–Cl | 2.757 | 2 | 0.0031 | 0.0037 | 0.0057 | 0.0081 | 0.0118 | 0.0155 | 85% |
| Np–Cl | 2.764 | 1 | 0.0030 | 0.0037 | 0.0057 | 0.0080 | 0.0116 | 0.0153 | 82% |
| Np–Cl | 2.765 | 2 | 0.0030 | 0.0037 | 0.0056 | 0.0079 | 0.0115 | 0.0151 | 81% |
| Np–Cl | 2.778 | 1 | 0.0031 | 0.0038 | 0.0059 | 0.0083 | 0.0120 | 0.0159 | 84% |
| Np–Cl | 2.780 | 1 | 0.0031 | 0.0038 | 0.0059 | 0.0083 | 0.0122 | 0.0160 | 85% |
| Np–Cl | 2.784 | 2 | 0.0030 | 0.0036 | 0.0055 | 0.0077 | 0.0112 | 0.0147 | 76% |
| Np–Cl | 2.799 | 1 | 0.0033 | 0.0040 | 0.0063 | 0.0089 | 0.0130 | 0.0172 | 84% |
| Np–Cl | 2.827 | 1 | 0.0033 | 0.0042 | 0.0067 | 0.0096 | 0.0140 | 0.0185 | 84% |
| Np–Cl | 2.827 | 1 | 0.0033 | 0.0042 | 0.0067 | 0.0096 | 0.0140 | 0.0185 | 84% |
| Np–Cl | 2.828 | 1 | 0.0033 | 0.0042 | 0.0068 | 0.0096 | 0.0141 | 0.0186 | 84% |
| Np–Cl | 2.829 | 1 | 0.0033 | 0.0043 | 0.0068 | 0.0096 | 0.0141 | 0.0187 | 84% |
| Np–Cl | 2.839 | 1 | 0.0032 | 0.0040 | 0.0063 | 0.0089 | 0.0130 | 0.0172 | 76% |
| Np–Cl | 2.840 | 1 | 0.0032 | 0.0040 | 0.0063 | 0.0089 | 0.0130 | 0.0172 | 76% |
| Np–Cl | 2.842 | 1 | 0.0032 | 0.0041 | 0.0064 | 0.0090 | 0.0132 | 0.0174 | 78% |
| Np–Cl | 2.844 | 1 | 0.0033 | 0.0041 | 0.0064 | 0.0091 | 0.0132 | 0.0175 | 78% |
| Np–Cl | 2.845 | 1 | 0.0037 | 0.0048 | 0.0079 | 0.0113 | 0.0166 | 0.0219 | 81% |
| Np–Cl | 2.849 | 2 | 0.0033 | 0.0043 | 0.0069 | 0.0099 | 0.0145 | 0.0191 | 87% |
| Np–Cl | 2.858 | 1 | 0.0034 | 0.0045 | 0.0072 | 0.0102 | 0.0150 | 0.0198 | 84% |
| Np–Cl | 2.860 | 1 | 0.0034 | 0.0045 | 0.0072 | 0.0103 | 0.0151 | 0.0199 | 84% |
| Np–Cl | 2.892 | 1 | 0.0035 | 0.0048 | 0.0078 | 0.0112 | 0.0164 | 0.0218 | 73% |
| Np–Cl | 2.896 | 1 | 0.0035 | 0.0048 | 0.0079 | 0.0114 | 0.0167 | 0.0221 | 77% |
| Np–Cl | 2.923 | 1 | 0.0037 | 0.0054 | 0.0091 | 0.0132 | 0.0194 | 0.0257 | 75% |
| Np–Cl | 2.927 | 1 | 0.0038 | 0.0056 | 0.0094 | 0.0136 | 0.0200 | 0.0265 | 83% |
| Np–Cl | 3.086 | 1 | 0.0045 | 0.0090 | 0.0162 | 0.0238 | 0.0354 | 0.0470 | 46% |
| Np–Cl | 3.202 | 1 | 0.0064 | 0.0139 | 0.0259 | 0.0383 | 0.0571 | 0.0760 | 38% |
| Np–Cl | 3.219 | 1 | 0.0065 | 0.0143 | 0.0268 | 0.0397 | 0.0592 | 0.0788 | 42% |

Where a shell is narrow, a measurement sees its thermal σ² and the static variance of its lengths added together. By kind, and split at any gap of over 0.2 Å, these are:

| Pair | Contacts in the primitive cell | Mean length (Å) | Static variance (Å²) | Thermal σ² at 20 K (Å²) | At 300 K | Range of lengths (Å) | Range of σ² at 300 K |
| --- | --- | --- | --- | --- | --- | --- | --- |
| P–P | 6 | 2.221 | 0.0006 | 0.0029 | 0.0042 | 2.185 to 2.266 | 0.0033 to 0.0052 |
| Np–P | 48 | 2.916 | 0.0098 | 0.0031 | 0.0091 | 2.799 to 3.144 | 0.0069 to 0.0140 |
| Np–Cl | 49 | 2.800 | 0.0140 | 0.0032 | 0.0097 | 2.624 to 3.219 | 0.0047 to 0.0397 |

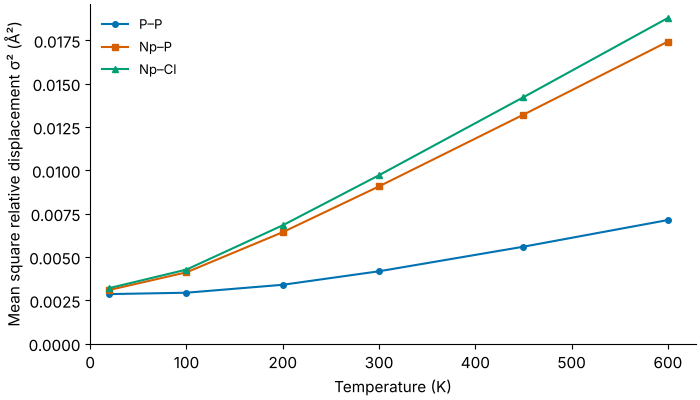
The mean σ² of each kind of near contact in S2. A stiff bond has a small value that rises slowly.

#### Pair distribution

Every pair within 13.5 Å adds a Gaussian of variance σ² at its distance. With ρᵢⱼ(r) the pairs of two elements per Å and per atom, each counted from both of its atoms, ρ the atoms per Å³ and w an element's weight, G(r) = Σ wᵢ·wⱼ·ρᵢⱼ(r)/(⟨w⟩²·r) − 4πr·ρ. Here ρ = 1/31.855. For X-rays w is taken as the atomic number, and for neutrons it is the natural element's scattering length in pymatgen's table. At 300 K, in 1/Å²:

| r (Å) | X-rays | neutrons |
| --- | --- | --- |
| 1.20 | −0.47 | −0.47 |
| 1.30 | −0.51 | −0.51 |
| 1.40 | −0.55 | −0.55 |
| 1.50 | −0.59 | −0.59 |
| 1.60 | −0.63 | −0.63 |
| 1.70 | −0.67 | −0.67 |
| 1.80 | −0.71 | −0.71 |
| 1.90 | −0.75 | −0.75 |
| 2.00 | −0.79 | −0.79 |
| 2.10 | −0.80 | −0.77 |
| 2.20 | −0.75 | −0.62 |
| 2.30 | −0.85 | −0.79 |
| 2.40 | −0.94 | −0.93 |
| 2.50 | −0.89 | −0.87 |
| 2.60 | 0.05 | 0.22 |
| 2.70 | 2.23 | 2.57 |
| 2.80 | 3.64 | 3.56 |
| 2.90 | 2.78 | 2.37 |
| 3.00 | 0.66 | 0.42 |
| 3.10 | −0.36 | −0.40 |
| 3.20 | −0.74 | −0.52 |
| 3.30 | −0.97 | −0.38 |
| 3.40 | −1.03 | −0.10 |
| 3.50 | −0.97 | 0.24 |
| 3.60 | −0.55 | 0.56 |
| 3.70 | 1.34 | 1.07 |
| 3.80 | 4.51 | 1.78 |
| 3.90 | 4.38 | 1.51 |
| 4.00 | 0.94 | 0.20 |
| 4.10 | −1.02 | −0.77 |
| 4.20 | −1.41 | −1.15 |
| 4.30 | −1.19 | −1.18 |
| 4.40 | −0.52 | −0.97 |
| 4.50 | 0.32 | −0.65 |
| 4.60 | 0.92 | −0.22 |
| 4.70 | 1.08 | 0.25 |
| 4.80 | 0.68 | 0.40 |
| 4.90 | 0.07 | 0.21 |
| 5.00 | −0.42 | −0.10 |
| 5.10 | −0.73 | −0.37 |
| 5.20 | −0.59 | −0.43 |
| 5.30 | 0.71 | −0.10 |
| 5.40 | 2.67 | 0.53 |
| 5.50 | 2.41 | 0.57 |
| 5.60 | 0.34 | −0.07 |
| 5.70 | −0.98 | −0.66 |
| 5.80 | −1.30 | −0.82 |
| 5.90 | −1.00 | −0.46 |
| 6.00 | −0.21 | 0.38 |
| 6.10 | 0.61 | 1.15 |
| 6.20 | 0.72 | 1.23 |
| 6.30 | 0.06 | 0.73 |
| 6.40 | −0.59 | 0.38 |
| 6.50 | −0.92 | 0.30 |
| 6.60 | −1.12 | 0.18 |
| 6.70 | −1.26 | −0.12 |
| 6.80 | −1.31 | −0.47 |
| 6.90 | −1.12 | −0.69 |
| 7.00 | −0.59 | −0.65 |
| 7.10 | 0.04 | −0.38 |
| 7.20 | 0.31 | −0.12 |
| 7.30 | 0.12 | −0.08 |
| 7.40 | −0.12 | −0.14 |
| 7.50 | 0.03 | −0.07 |
| 7.60 | 0.58 | 0.11 |
| 7.70 | 0.98 | 0.21 |
| 7.80 | 0.53 | 0.00 |
| 7.90 | −0.30 | −0.35 |
| 8.00 | −0.58 | −0.44 |

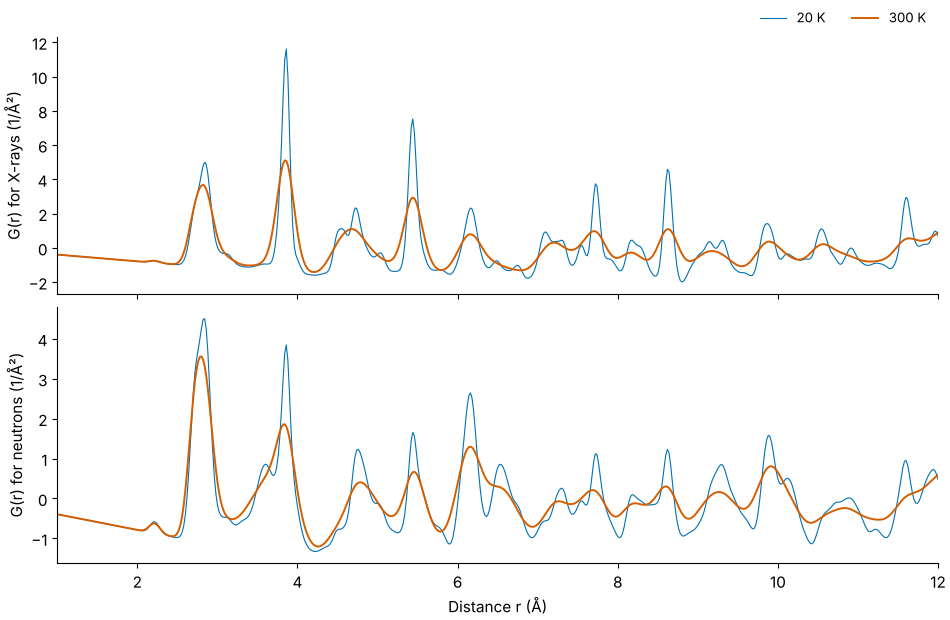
The reduced pair distribution function of S2 at 20 and 300 K, weighted for X-rays and for neutrons. The peaks' widths come from harmonic vibration alone, with no instrument's blur.

#### Kinetic energies and isotopes

An atom's kinetic energy K is half of its share of every mode's energy, and its mean force constant is its mass times its mean square angular frequency. K exceeds the classical 3kT/2 by an amount that, when hot, goes as the force constant over the mass, so among one element's sites the stiffest draws the heavy isotopes most. Modes too soft to count elsewhere are given their classical energy here. For a nominal isotope one unit heavier than the element's mean mass m, whether or not it has one, ln β = (K/kT − 3/2)/(m + 1), to first order in the mass. For the first site below at 300 K that is (43.926/25.852 − 1.5)/(30.97 + 1) = 6.23×10⁻³. Between two phases at equilibrium the difference of their 1000 ln β is the vibrational part of the fractionation, per thousand. In the heaviest elements the nucleus's size matters more.

| Element | Atoms | Nearest neighbour (Å) | K at 20 K (meV) | K at 300 K | K at 600 K | Force constant (N/m) | 1000 ln β at 300 K | At 600 K |
| --- | --- | --- | --- | --- | --- | --- | --- | --- |
| P | 1 | 2.185 | 23.438 | 43.926 | 80.210 | 132 | 6.23 | 1.61 |
| P | 1 | 2.266 | 21.446 | 42.938 | 79.679 | 105 | 5.03 | 1.28 |
| P | 1 | 2.185 | 24.214 | 44.324 | 80.423 | 142 | 6.71 | 1.73 |
| P | 1 | 2.210 | 23.536 | 43.890 | 80.185 | 130 | 6.18 | 1.59 |
| P | 1 | 2.210 | 24.022 | 44.164 | 80.331 | 138 | 6.52 | 1.68 |
| P | 1 | 2.224 | 21.154 | 42.978 | 79.708 | 107 | 5.08 | 1.30 |
| P | 1 | 2.225 | 21.251 | 43.010 | 79.724 | 107 | 5.12 | 1.31 |
| P | 1 | 2.215 | 23.603 | 43.897 | 80.188 | 131 | 6.19 | 1.59 |
| P | 1 | 2.215 | 23.903 | 44.105 | 80.300 | 136 | 6.45 | 1.66 |
| Cl | 1 | 2.714 | 14.389 | 40.817 | 78.587 | 58 | 2.16 | 0.55 |
| Cl | 1 | 2.858 | 15.089 | 40.817 | 78.585 | 58 | 2.16 | 0.55 |
| Cl | 1 | 2.699 | 14.816 | 40.926 | 78.643 | 61 | 2.28 | 0.58 |
| Cl | 1 | 2.757 | 13.906 | 40.660 | 78.507 | 54 | 2.00 | 0.50 |
| Cl | 1 | 2.689 | 15.062 | 40.976 | 78.668 | 63 | 2.33 | 0.59 |
| Cl | 1 | 2.624 | 14.555 | 40.950 | 78.657 | 62 | 2.30 | 0.58 |
| Cl | 1 | 2.765 | 13.711 | 40.705 | 78.531 | 55 | 2.04 | 0.52 |
| Cl | 1 | 2.849 | 15.241 | 40.860 | 78.607 | 59 | 2.21 | 0.56 |
| Cl | 1 | 2.653 | 14.526 | 40.900 | 78.630 | 61 | 2.25 | 0.57 |
| Cl | 1 | 2.842 | 15.305 | 40.848 | 78.600 | 59 | 2.20 | 0.55 |
| Cl | 1 | 2.711 | 14.376 | 40.827 | 78.592 | 58 | 2.17 | 0.55 |
| Cl | 1 | 2.778 | 13.461 | 40.626 | 78.490 | 53 | 1.96 | 0.50 |
| Cl | 1 | 2.737 | 14.718 | 40.849 | 78.603 | 59 | 2.20 | 0.56 |
| Cl | 1 | 2.827 | 14.100 | 40.628 | 78.490 | 53 | 1.96 | 0.50 |
| Cl | 1 | 2.696 | 13.781 | 40.792 | 78.576 | 58 | 2.14 | 0.54 |
| Cl | 1 | 2.707 | 14.528 | 40.866 | 78.612 | 60 | 2.22 | 0.56 |
| Cl | 1 | 2.784 | 13.659 | 40.549 | 78.450 | 50 | 1.88 | 0.47 |
| Cl | 1 | 2.839 | 15.387 | 40.870 | 78.612 | 60 | 2.22 | 0.56 |
| Cl | 1 | 2.728 | 14.726 | 40.848 | 78.602 | 59 | 2.20 | 0.56 |
| Cl | 1 | 2.827 | 14.152 | 40.639 | 78.495 | 53 | 1.97 | 0.50 |
| Cl | 1 | 2.707 | 14.551 | 40.865 | 78.612 | 60 | 2.22 | 0.56 |
| Np | 1 | 2.757 | 7.685 | 39.400 | 77.869 | 118 | not calculated | not calculated |
| Np | 1 | 2.699 | 8.141 | 39.530 | 77.935 | 143 | not calculated | not calculated |
| Np | 1 | 2.624 | 7.924 | 39.603 | 77.974 | 158 | not calculated | not calculated |
| Np | 1 | 2.689 | 7.902 | 39.516 | 77.928 | 140 | not calculated | not calculated |
| Np | 1 | 2.711 | 8.249 | 39.545 | 77.943 | 146 | not calculated | not calculated |
| Np | 1 | 2.842 | 7.450 | 39.365 | 77.851 | 111 | not calculated | not calculated |
| Np | 1 | 2.707 | 8.133 | 39.524 | 77.932 | 142 | not calculated | not calculated |
| Np | 1 | 2.778 | 7.105 | 39.373 | 77.856 | 113 | not calculated | not calculated |
| Np | 1 | 2.839 | 7.471 | 39.368 | 77.853 | 112 | not calculated | not calculated |
| Np | 1 | 2.728 | 8.163 | 39.501 | 77.920 | 137 | not calculated | not calculated |
| Np | 1 | 2.765 | 7.112 | 39.374 | 77.856 | 113 | not calculated | not calculated |
| Np | 1 | 2.707 | 8.153 | 39.525 | 77.933 | 142 | not calculated | not calculated |

### Limits

The motion is harmonic, so the peaks are symmetric. These values have no error bar of their own. For these phonons DFT's structure of S2 was relaxed afresh in PET-OMat, which changed it by −0.8% in volume and up to 0.39 Å in an atom's place. The phonons are those of the result, which can differ from the search's structure too. With the force constants interpolated between the supercell's own wave vectors, S2 has imaginary modes down to 0.12i THz, which are left out of any sum that meets them. At q = (0, 0, 1/6) in the conventional cell's reciprocal axes, interpolation gives 0.12i THz, and a supercell that holds that wave vector gives 0.12i THz. So the potential has a weak instability there, and values that hang on the lowest modes are unsure. The potential has no spins, so magnetic order, its heat capacity and its coupling to the lattice are left out. No separate long-range electric term is added to the phonons, so the splitting of longitudinal from transverse optical modes is missing at Γ and rough near it.

## The melt of Np4P3Cl7

Classical molecular dynamics of the melt in the open learned potential PET-OMat (pet-omat-s v1.0.0), which learned PBE and PBE+U, with diffusion from mean squared displacements and viscosity from the Green–Kubo relation. A melt has no memory of a polymorph, so this holds for the composition. The box holds 126 atoms for 41 ps, so the melt cannot part into two liquids or lose a gas as a real one might, and diffusion in so small a box is somewhat too slow. The nuclei are classical, and the potential has no explicit electrons. PET-OMat has no spin–orbit coupling, and no bar covers that. The atomic mass is taken as 237 for Np, and the heat and damage of radioactive decay are left out.

A box of 126 atoms was melted at 1552 K and drawn out into a cube. Copies were run at 1.05, 1.2 and 1.35 times 1030 K, a working value that was set from the runs on polymorph S2 and is not a melting point. Each settled for 6 ps and was measured for 10 ps at zero pressure, and then ran for 25 ps at its mean volume with a weak thermostat. The time step was 3 fs.

A run is left out if it swelled to over 2.5 times the volume of the crystal at rest, as when something boils off, or if its volume drifted steadily by over 6% from the first three tenths of the measured stretch to the last three. So is any run hotter than one that swelled.

| T (K) | Volume over the crystal's | Drift (%) | Kept |
| --- | --- | --- | --- |
| 1080 | 1.06 ± 0.04 | -8.1 | no |
| 1240 | 1.25 ± 0.04 | -3.8 | yes |
| 1390 | 1.27 ± 0.06 | 12.3 | no |

At 1240 K the volume still changed by over 3%, so the values there are rough.

### Density and heat capacity

The enthalpy is measured from the crystal at rest, whose volume is 32.30 Å³ per atom. Errors are from five blocks, and are doubled, since a melt's blocks are correlated. The density is 1.66054 × 92.090/V, where 92.090 is the mean atomic mass.

| T set (K) | T found (K) | Enthalpy (meV/atom) | V (Å³/atom) | Density (g/cm³) |
| --- | --- | --- | --- | --- |
| 1240 | 1232 | 469.1 ± 22.4 | 40.28 ± 1.16 | 3.796 ± 0.109 |

A melt that is still settling, or boiling, shows a drift. These are successive tenths of each measured stretch, as the enthalpy and V.

| Tenth | 1240 K |
| --- | --- |
| 1 | 481.7, 40.07 |
| 2 | 489.3, 40.97 |
| 3 | 501.8, 40.49 |
| 4 | 507.4, 41.09 |
| 5 | 465.6, 42.42 |
| 6 | 442.2, 41.45 |
| 7 | 442.0, 39.92 |
| 8 | 474.6, 39.92 |
| 9 | 448.0, 38.44 |
| 10 | 443.3, 38.56 |

### Structure

g(r) is the density of one element's atoms at a distance r from another's, over their mean density. It was gathered in steps of 0.05 Å, and is printed in steps of 0.1 Å from the first that isn't empty.

At 1240 K:

| r (Å) | P–P | P–Cl | P–Np | Cl–Cl | Cl–Np | Np–Np |
| --- | --- | --- | --- | --- | --- | --- |
| 1.95 | 0.27 | 0 | 0 | 0 | 0 | 0 |
| 2.05 | 2.86 | 0 | 0 | 0 | 0 | 0 |
| 2.15 | 8.97 | 0 | 0 | 0 | 0 | 0 |
| 2.25 | 9.64 | 0 | 0 | 0 | 0.01 | 0 |
| 2.35 | 4.84 | 0 | 0.04 | 0 | 0.25 | 0 |
| 2.45 | 3.01 | 0 | 0.56 | 0 | 1.48 | 0 |
| 2.55 | 1.60 | 0 | 2.83 | 0 | 3.54 | 0 |
| 2.65 | 0.91 | 0.02 | 6.15 | 0.01 | 5.25 | 0 |
| 2.75 | 0.96 | 0.01 | 9.67 | 0.03 | 5.07 | 0 |
| 2.85 | 0.91 | 0.09 | 10.07 | 0.11 | 4.43 | 0.01 |
| 2.95 | 1.19 | 0.19 | 8.23 | 0.33 | 3.14 | 0.01 |
| 3.05 | 1.17 | 0.36 | 5.47 | 0.70 | 2.08 | 0.06 |
| 3.15 | 1.57 | 0.57 | 3.95 | 0.95 | 1.45 | 0.12 |
| 3.25 | 2.00 | 1.00 | 2.59 | 1.44 | 1.01 | 0.17 |
| 3.35 | 2.32 | 1.25 | 1.63 | 1.80 | 0.74 | 0.36 |
| 3.45 | 3.04 | 1.65 | 1.19 | 1.75 | 0.52 | 0.71 |
| 3.55 | 3.02 | 1.84 | 0.83 | 1.93 | 0.38 | 0.98 |
| 3.65 | 3.28 | 1.83 | 0.59 | 1.96 | 0.34 | 1.23 |
| 3.75 | 3.22 | 1.78 | 0.67 | 1.84 | 0.28 | 1.79 |
| 3.85 | 2.88 | 1.85 | 0.51 | 1.69 | 0.31 | 2.31 |
| 3.95 | 2.57 | 1.52 | 0.58 | 1.61 | 0.30 | 2.42 |
| 4.05 | 2.30 | 1.38 | 0.51 | 1.51 | 0.34 | 2.93 |
| 4.15 | 1.90 | 1.35 | 0.58 | 1.46 | 0.34 | 2.51 |
| 4.25 | 1.98 | 1.17 | 0.61 | 1.30 | 0.35 | 2.38 |
| 4.35 | 1.86 | 1.08 | 0.69 | 1.15 | 0.39 | 2.32 |
| 4.45 | 1.42 | 1.00 | 0.85 | 1.00 | 0.42 | 1.91 |
| 4.55 | 1.49 | 1.03 | 0.93 | 1.01 | 0.47 | 1.83 |
| 4.65 | 1.61 | 0.96 | 1.06 | 0.88 | 0.53 | 1.53 |
| 4.75 | 1.66 | 0.94 | 1.02 | 0.94 | 0.62 | 1.23 |
| 4.85 | 1.55 | 0.99 | 0.98 | 0.88 | 0.66 | 1.14 |
| 4.95 | 1.60 | 1.06 | 1.03 | 0.77 | 0.73 | 1.14 |
| 5.05 | 1.78 | 1.14 | 1.11 | 0.81 | 0.79 | 1.18 |
| 5.15 | 1.78 | 1.28 | 1.11 | 0.83 | 0.96 | 1.29 |
| 5.25 | 1.86 | 1.24 | 1.11 | 0.85 | 1.01 | 1.34 |
| 5.35 | 1.90 | 1.31 | 1.13 | 0.88 | 1.05 | 1.33 |
| 5.45 | 1.85 | 1.32 | 1.22 | 0.90 | 1.17 | 1.56 |
| 5.55 | 2.00 | 1.19 | 1.38 | 0.86 | 1.22 | 1.34 |
| 5.65 | 1.61 | 1.18 | 1.39 | 0.85 | 1.33 | 1.28 |
| 5.75 | 1.62 | 1.02 | 1.40 | 0.79 | 1.40 | 1.11 |
| 5.85 | 1.25 | 1.01 | 1.51 | 0.77 | 1.44 | 1.02 |
| 5.95 | 1.19 | 0.88 | 1.52 | 0.78 | 1.44 | 0.87 |

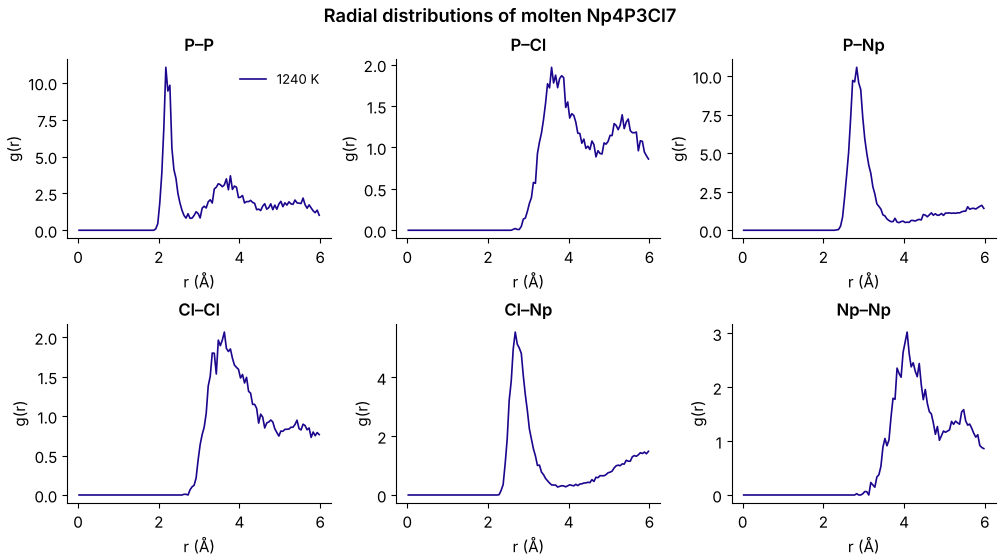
The radial distribution of each pair of elements in molten Np4P3Cl7, at 1240 K.

The number of neighbours is the integral of 4πr²ρ g(r) out to the minimum after the first peak, on the finer steps. A peak under 0.8 doesn't count, and a pair is left out unless g(r), smoothed, then falls to under 1 and under 0.6 of the peak within the range gathered.

| T (K) | Pair | Peak (Å) | Height | Minimum (Å) | Of the second round the first | Of the first round the second |
| --- | --- | --- | --- | --- | --- | --- |
| 1240 | P–P | 2.18 | 11.0 | 2.80 | 1.15 | 1.15 |
| 1240 | P–Cl | 3.58 | 2.0 | 4.75 | 5.30 | 2.27 |
| 1240 | P–Np | 2.83 | 10.6 | 4.05 | 4.37 | 3.28 |
| 1240 | Cl–Np | 2.68 | 5.5 | 3.85 | 2.20 | 3.84 |

The same integral, out to about a covalent bond's length, shows bonds between elements that were given negative nominal charges, which those charges don't allow for. The crystal's are counted for as many atoms.

| T (K) | Pair | Within (Å) | Bonds in the box |
| --- | --- | --- | --- |
| crystal at rest | P–P | 2.45 | 18.0 |
| 1240 | P–P | 2.45 | 12.7 |

### Diffusion

The mean squared displacement of P, in Å²:

| Time (ps) | 1240 K |
| --- | --- |
| 0.1 | 0.32 |
| 0.2 | 0.45 |
| 0.3 | 0.63 |
| 0.5 | 0.95 |
| 0.8 | 1.37 |
| 1.1 | 1.73 |
| 1.7 | 2.33 |
| 2.5 | 2.96 |
| 3.8 | 3.71 |
| 5.0 | 4.47 |
| 6.2 | 5.34 |
| 7.5 | 6.00 |
| 8.8 | 6.86 |
| 10.0 | 7.16 |

The mean squared displacement of Cl, in Å²:

| Time (ps) | 1240 K |
| --- | --- |
| 0.1 | 0.50 |
| 0.2 | 1.03 |
| 0.3 | 1.46 |
| 0.5 | 2.09 |
| 0.8 | 3.02 |
| 1.1 | 3.85 |
| 1.7 | 5.37 |
| 2.5 | 7.08 |
| 3.8 | 9.51 |
| 5.0 | 11.98 |
| 6.2 | 14.05 |
| 7.5 | 16.88 |
| 8.8 | 19.63 |
| 10.0 | 21.83 |

The mean squared displacement of Np, in Å²:

| Time (ps) | 1240 K |
| --- | --- |
| 0.1 | 0.10 |
| 0.2 | 0.32 |
| 0.3 | 0.53 |
| 0.5 | 0.85 |
| 0.8 | 1.27 |
| 1.1 | 1.65 |
| 1.7 | 2.28 |
| 2.5 | 2.95 |
| 3.8 | 3.84 |
| 5.0 | 4.87 |
| 6.2 | 5.91 |
| 7.5 | 7.01 |
| 8.8 | 7.99 |
| 10.0 | 8.56 |

D is a sixth of the slope between a tenth and four tenths of the run, with an error from resampling the atoms. The table has it in 10⁻⁵ cm²/s, which is a tenth of an Å²/ps.

| Element | 1240 K |
| --- | --- |
| P | 0.97 ± 0.20 |
| Cl | 3.29 ± 0.38 |
| Np | 1.29 ± 0.23 |

### Viscosity

The viscosity is V/kT times the integral of a shear stress's correlation with itself. Five independent shear stresses were followed, each in two halves of the run, and the error is the standard error of those ten. The table has the integral in mPa s against its upper limit.

| Limit (ps) | 1240 K |
| --- | --- |
| 0.2 | 1.07 ± 0.09 |
| 0.4 | 1.25 ± 0.15 |
| 0.6 | 1.30 ± 0.17 |
| 0.8 | 1.39 ± 0.20 |
| 1.0 | 1.45 ± 0.26 |
| 1.2 | 1.55 ± 0.31 |
| 1.4 | 1.69 ± 0.35 |
| 1.6 | 1.84 ± 0.39 |
| 1.8 | 1.94 ± 0.40 |
| 2.0 | 1.92 ± 0.42 |
| 2.2 | 1.97 ± 0.44 |
| 2.4 | 2.04 ± 0.49 |
| 2.6 | 1.97 ± 0.54 |
| 2.8 | 1.94 ± 0.56 |
| 3.0 | 2.04 ± 0.56 |
| 3.2 | 2.17 ± 0.57 |
| 3.4 | 2.26 ± 0.59 |
| 3.6 | 2.46 ± 0.63 |
| 3.8 | 2.68 ± 0.65 |
| 4.0 | 2.82 ± 0.68 |

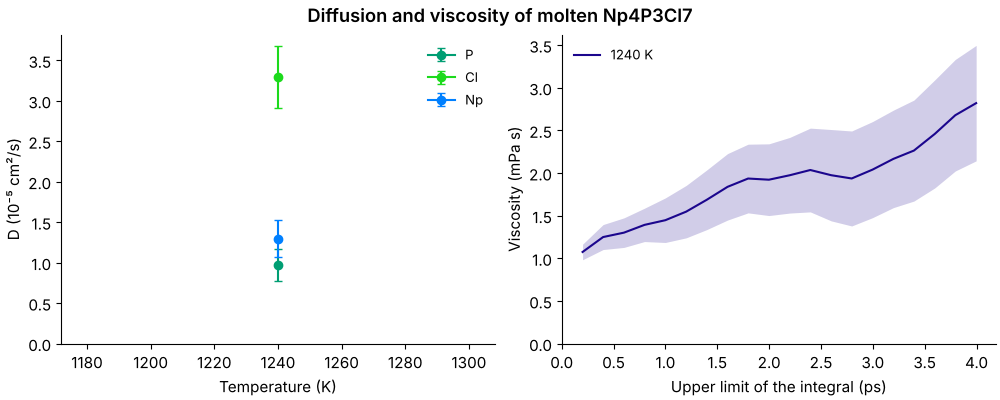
Each element's diffusion coefficient in molten Np4P3Cl7 at the one temperature that was kept (left), and the Green–Kubo integral of its shear stress with its standard error (right). Its noise grows with the limit, so a viscosity is read from the first stretch that rises by under 15%, if there is one, and leaves out any later drift.

Noise grows with the limit, so the value taken is the mean over the first stretch, from 0.6, 1, 1.4 or 2 ps to twice that, in which the integral rises by under 15%. Half that stretch's change is added to its error in quadrature. Failing such a stretch the last is used, and gives only a lower limit if the rise is larger than the error. At 1240 K it is 1.91 ± 0.47 mPa s, from 1.4 to 2.8 ps.
